# Simulated properties of Na3LiGa2Cu3Ag3I12, polymorph S123 (part 1 of 3)

The nominal charges in Na3LiGa2Cu3Ag3I12 are Na +1, Li +1, Ga +1, Cu +1, Ag +1 and I -1. A structure search gave the polymorphs and their orderings their names. “The learned potential” is the interatomic potential of that search. PET-MAD and PET-OMat are open learned potentials, and are named wherever they're used. Our DFT code, like VASP, is a plane-wave DFT code. These logs supplement a report on the compound, whose other calculations supply the inputs that aren't derived here.

S123, an ordered state, as relaxed in r²SCAN+rVV10 with no U, in fractional coordinates:
P1; a 6.273, b 8.703, c 26.272, α 90.0, β 93.3, γ 90.0
Na 0.727 0.004 0.295
Na 0.682 0.002 0.117
Na 0.208 0.754 0.216
Na 0.727 0.504 0.295
Na 0.682 0.504 0.117
Na 0.207 0.254 0.216
Li 0.224 0.758 0.386
Li 0.220 0.258 0.386
Ga 0.723 0.002 0.920
Ga 0.393 0.752 0.905
Ga 0.723 0.503 0.920
Ga 0.394 0.252 0.908
Cu 0.590 0.753 0.787
Cu 0.548 0.753 0.620
Cu 0.043 0.003 0.539
Cu 0.592 0.253 0.787
Cu 0.549 0.253 0.620
Cu 0.042 0.503 0.539
Ag 0.088 0.003 0.709
Ag 0.743 0.003 0.461
Ag 0.209 0.753 0.050
Ag 0.088 0.503 0.709
Ag 0.743 0.504 0.461
Ag 0.130 0.253 0.049
I 0.809 0.753 0.547
I 0.149 0.003 0.970
I 0.321 0.003 0.619
I 0.372 0.003 0.796
I 0.795 0.753 0.703
I 0.908 0.753 0.855
I 0.672 0.753 0.030
I 0.273 0.007 0.460
I 0.185 0.003 0.127
I 0.230 0.004 0.303
I 0.705 0.753 0.208
I 0.751 0.754 0.383
I 0.809 0.253 0.546
I 0.149 0.503 0.970
I 0.321 0.503 0.619
I 0.372 0.503 0.796
I 0.795 0.253 0.703
I 0.908 0.253 0.856
I 0.656 0.253 0.031
I 0.273 0.507 0.461
I 0.185 0.503 0.127
I 0.229 0.504 0.303
I 0.706 0.254 0.208
I 0.751 0.254 0.383
Na has 6 I at 3.13–3.24 Å; Li has 6 I at 2.92–3.34 Å; Ga has 3 or 7 I at 2.91–3.66 Å (uncounted ones from 3.65); Cu has 4 I at 2.59–2.64 Å; Ag has 4 or 6 I at 2.82–3.38 Å.
By those neighbours, the Na polyhedra share corners and edges with one another and form sheets; the Li polyhedra share corners and edges with one another and form sheets; the Ga polyhedra share corners and edges with one another and form sheets; the Cu polyhedra share corners with one another and form sheets; the Ag polyhedra share corners and edges with one another and form chains and sheets. All the bonds between cations and anions together form a three-dimensional network.

A calculation below may use another cell or other axes, or relax the structure again.

## Charges and bonding of Na3LiGa2Cu3Ag3I12 in polymorph S123

It is one ordered structure, in space group P1.

Bader's analysis divides space at the surfaces across which the electron density has no gradient, so that each nucleus has a basin. The basins were found in the density of all electrons, rebuilt from the projector-augmented waves, with the weights of Yu and Trinkle in critic2. The smooth valence density was then added up in them, since a grid can't resolve the cusps at the nuclei.

The cell has 48 atoms, and these vectors in Å, which fix the axes x, y and z and all fractional coordinates: a₁ = (6.2731, 0.0019, -0.0203); a₂ = (0.0022, 8.7034, 0.0026); a₃ = (-1.4148, 0.0016, 26.2335). The density is that of r²SCAN+rVV10 in VASP at 600 eV, on a 3×2×1 mesh of k-points, and is tabulated on a grid of 108×150×450 points.

```
       N       E                     dE             d eps       ncg     rms          rms(c)
DAV:   1    -0.861823755562E+03   -0.86182E+03   -0.14334E+01  3296   0.174E+01    0.764E+00
DAV:   2    -0.861574738343E+03    0.24902E+00   -0.25059E+00  3176   0.144E+01    0.577E+00
DAV:   3    -0.861604760664E+03   -0.30022E-01   -0.82620E-01  3488   0.536E+00    0.396E+00
DAV:   4    -0.861620295906E+03   -0.15535E-01   -0.21390E-01  3816   0.217E+00    0.303E+00
DAV:   5    -0.861622799437E+03   -0.25035E-02   -0.74652E-02  3720   0.217E+00    0.248E+00
DAV:   6    -0.861625125346E+03   -0.23259E-02   -0.62756E-02  3672   0.142E+00    0.207E+00
DAV:   7    -0.861625998187E+03   -0.87284E-03   -0.73389E-02  3888   0.108E+00    0.937E-01
DAV:   8    -0.861626746083E+03   -0.74790E-03   -0.28522E-02  3624   0.947E-01    0.552E-01
DAV:   9    -0.861628330402E+03   -0.15843E-02   -0.10023E-02  3688   0.337E-01    0.618E-01
DAV:  10    -0.861627813552E+03    0.51685E-03   -0.48215E-03  3512   0.335E-01    0.299E+00
DAV:  11    -0.861629797712E+03   -0.19842E-02   -0.44428E-03  3624   0.285E-01    0.240E+00
DAV:  12    -0.861629635777E+03    0.16193E-03   -0.16048E-03  3464   0.878E-02    0.215E+00
DAV:  13    -0.861629227582E+03    0.40820E-03   -0.58876E-04  3232   0.588E-02    0.179E+00
DAV:  14    -0.861628629216E+03    0.59837E-03   -0.14965E-04  2672   0.632E-02    0.106E+00
DAV:  15    -0.861628233952E+03    0.39526E-03   -0.63847E-05  2040   0.375E-02    0.417E-01
DAV:  16    -0.861627900238E+03    0.33371E-03   -0.15560E-04  2784   0.349E-02    0.228E-01
DAV:  17    -0.861628029652E+03   -0.12941E-03   -0.23954E-05  1960   0.242E-02    0.225E-02
DAV:  18    -0.861628035362E+03   -0.57101E-05   -0.52943E-06  1600   0.120E-02
   1 F= -.86162804E+03 E0= -.86162804E+03  d E =-.448941E-38
```

This is critic2's table, with the atoms in order of atomic number. Volumes are in bohr³, each of 0.14818 Å³. The last column has the valence electrons in each basin, and the columns cp, ncp and mult, which label the sites, aren't used. Nor are Pop and Lap, the sums of the whole density and its Laplacian, which the cusps spoil.

```
* Integrated atomic properties
# Integrable properties 1 to 4
# Id   cp   ncp   Name  Z   mult     Volume            Pop             Lap          electrons
  1    1    1      Li   3   --   3.01395554E+01  2.08886405E+00 -6.96879001E-01  2.08934673E+00
  2    2    2      Li   3   --   3.01308143E+01  2.08992354E+00 -4.54900743E-01  2.08975105E+00
  3    3    3      Na   11  --   6.69562267E+01  1.00542113E+01 -1.14182574E-01  6.14314124E+00
  4    4    4      Na   11  --   6.75074556E+01  1.00490357E+01  1.84548354E-02  6.14086501E+00
  5    5    5      Na   11  --   6.72828441E+01  1.01290536E+01 -1.04163209E-01  6.14250998E+00
  6    6    6      Na   11  --   6.69212208E+01  1.00530277E+01 -1.28573559E-01  6.14321275E+00
  7    7    7      Na   11  --   6.75212149E+01  1.00323362E+01  8.73445184E-02  6.14089926E+00
  8    8    8      Na   11  --   6.72898133E+01  1.01922998E+01  1.65484866E-02  6.14245706E+00
  9    9    9      Cu   29  --   1.08797235E+02  3.00185092E+01 -1.24481744E-01  1.06380666E+01
  10   10   10     Cu   29  --   1.14529768E+02  3.04804822E+01 -2.70078974E-02  1.06244438E+01
  11   11   11     Cu   29  --   1.05181559E+02  2.74328116E+01  3.29230822E-03  1.06237793E+01
  12   12   12     Cu   29  --   1.09066759E+02  3.70575188E+01  1.06288467E+00  1.06366338E+01
  13   13   13     Cu   29  --   1.14554963E+02  3.00402897E+01  2.99528502E-01  1.06243910E+01
  14   14   14     Cu   29  --   1.05164044E+02  2.74487604E+01  8.67002055E-04  1.06237687E+01
  15   15   15     Ga   31  --   1.45768777E+02  3.29325272E+01 -1.59073671E-01  1.25031629E+01
  16   16   16     Ga   31  --   1.47914250E+02  2.93118649E+01 -2.00340938E-01  1.24913992E+01
  17   17   17     Ga   31  --   1.45826711E+02  3.04396551E+01  5.72618417E-02  1.25031524E+01
  18   18   18     Ga   31  --   1.47864548E+02  2.92429057E+01 -1.14187453E+00  1.24901049E+01
  19   19   19     Ag   47  --   1.70000385E+02  4.50497973E+01 -5.98840437E-03  1.86727763E+01
  20   20   20     Ag   47  --   1.41465247E+02  4.50038261E+01  1.78275641E-01  1.86307189E+01
  21   21   21     Ag   47  --   1.44280335E+02  4.51037162E+01  2.92900776E-01  1.86164526E+01
  22   22   22     Ag   47  --   1.69988313E+02  4.50450585E+01 -4.21938840E-03  1.86728009E+01
  23   23   23     Ag   47  --   1.41460610E+02  4.50112212E+01  1.80930424E-01  1.86308130E+01
  24   24   24     Ag   47  --   1.44157392E+02  5.67999632E+01 -1.26793438E-01  1.86134259E+01
  25   25   25     I    53  --   2.61033038E+02  5.27516202E+01 -1.58684493E-01  7.36268811E+00
  26   26   26     I    53  --   2.51018430E+02  5.17607907E+01  5.13549741E-01  7.44270065E+00
  27   27   27     I    53  --   2.65244615E+02  5.14462310E+01 -1.86057318E-02  7.35519699E+00
  28   28   28     I    53  --   2.63743254E+02  5.17092344E+01 -2.12822678E-01  7.39429460E+00
  29   29   29     I    53  --   2.64519052E+02  5.19393663E+01 -3.74881274E-01  7.35032323E+00
  30   30   30     I    53  --   2.65351772E+02  6.77843736E+01 -1.29182356E+00  7.45676387E+00
  31   31   31     I    53  --   3.04123807E+02  5.20402861E+01 -1.09624274E+00  7.63007389E+00
  32   32   32     I    53  --   3.03299466E+02  5.21510233E+01 -1.07469129E-01  7.58805068E+00
  33   33   33     I    53  --   3.13531324E+02  5.23286094E+01  1.36538881E-01  7.67745448E+00
  34   34   34     I    53  --   3.57131231E+02  5.21928873E+01  1.81712756E-02  7.87527689E+00
  35   35   35     I    53  --   3.59316576E+02  5.23789827E+01  1.95150246E-02  7.85800180E+00
  36   36   36     I    53  --   3.13403300E+02  5.35816886E+01  1.03859302E+00  7.69295671E+00
  37   37   37     I    53  --   2.61080940E+02  5.26660305E+01 -2.32610676E-01  7.36277930E+00
  38   38   38     I    53  --   2.51111713E+02  5.17131786E+01  5.24020633E-01  7.44297940E+00
  39   39   39     I    53  --   2.65222389E+02  5.14508330E+01 -1.44805601E-02  7.35519020E+00
  40   40   40     I    53  --   2.63734575E+02  5.17842516E+01 -2.14116470E-01  7.39429689E+00
  41   41   41     I    53  --   2.64571717E+02  5.20327758E+01 -3.16886898E-01  7.34992362E+00
  42   42   42     I    53  --   2.66303042E+02  7.80794314E+01  1.31863630E+00  7.45919920E+00
  43   43   43     I    53  --   3.03787855E+02  6.68857449E+01  2.26242291E+00  7.63057719E+00
  44   44   44     I    53  --   3.03231848E+02  5.20426846E+01 -1.51084042E-01  7.58872566E+00
  45   45   45     I    53  --   3.13501432E+02  5.23264729E+01  1.15951780E-01  7.67763520E+00
  46   46   46     I    53  --   3.56873534E+02  5.20972292E+01 -1.00304639E-02  7.87554151E+00
  47   47   47     I    53  --   3.59564953E+02  5.23166640E+01 -1.26620807E+00  7.85796861E+00
  48   48   48     I    53  --   3.13376211E+02  5.32344423E+01  6.08737319E-01  7.69332848E+00
------------------------------------------------------------------------------------------------
  Sum                            9.66384612E+03  1.95980249E+03 -2.27229346E-11  4.48000000E+02
```

critic2 took 24.2 s, reading the grids included, with 16 threads (AMD EPYC).

The basins hold 448.000 of the cell's 448 valence electrons, and fill 1432.03 of its 1432.03 Å³. An atom's charge is the valence count that the calculation gives it, less the electrons N in its basin. Its radius is that of a sphere of the basin's volume.

| Site | Atoms | Fractional position | Valence | N | Charge (e) | Volume (Å³) | Radius (Å) |
| --- | --- | --- | --- | --- | --- | --- | --- |
| Na1 | 1 | 0.273 0.004 0.705 | 7 | 6.143 | +0.857 | 9.92 | 1.33 |
| Na2 | 1 | 0.318 0.002 0.883 | 7 | 6.141 | +0.859 | 10.00 | 1.34 |
| Na3 | 1 | 0.792 0.754 0.784 | 7 | 6.143 | +0.857 | 9.97 | 1.34 |
| Na4 | 1 | 0.273 0.504 0.705 | 7 | 6.143 | +0.857 | 9.92 | 1.33 |
| Na5 | 1 | 0.318 0.504 0.883 | 7 | 6.141 | +0.859 | 10.01 | 1.34 |
| Na6 | 1 | 0.793 0.254 0.784 | 7 | 6.143 | +0.857 | 9.97 | 1.34 |
| Li1 | 1 | 0.776 0.758 0.614 | 3 | 2.089 | +0.911 | 4.47 | 1.02 |
| Li2 | 1 | 0.780 0.258 0.614 | 3 | 2.090 | +0.910 | 4.46 | 1.02 |
| Ga1 | 1 | 0.277 0.002 0.080 | 13 | 12.503 | +0.497 | 21.60 | 1.73 |
| Ga2 | 1 | 0.607 0.752 0.095 | 13 | 12.491 | +0.509 | 21.92 | 1.74 |
| Ga3 | 1 | 0.277 0.503 0.080 | 13 | 12.503 | +0.497 | 21.61 | 1.73 |
| Ga4 | 1 | 0.606 0.252 0.092 | 13 | 12.490 | +0.510 | 21.91 | 1.74 |
| Cu1 | 1 | 0.410 0.753 0.213 | 11 | 10.638 | +0.362 | 16.12 | 1.57 |
| Cu2 | 1 | 0.452 0.753 0.380 | 11 | 10.624 | +0.376 | 16.97 | 1.59 |
| Cu3 | 1 | 0.957 0.003 0.461 | 11 | 10.624 | +0.376 | 15.59 | 1.55 |
| Cu4 | 1 | 0.408 0.253 0.213 | 11 | 10.637 | +0.363 | 16.16 | 1.57 |
| Cu5 | 1 | 0.451 0.253 0.380 | 11 | 10.624 | +0.376 | 16.98 | 1.59 |
| Cu6 | 1 | 0.958 0.503 0.461 | 11 | 10.624 | +0.376 | 15.58 | 1.55 |
| Ag1 | 1 | 0.912 0.003 0.291 | 19 | 18.673 | +0.327 | 25.19 | 1.82 |
| Ag2 | 1 | 0.257 0.003 0.539 | 19 | 18.631 | +0.369 | 20.96 | 1.71 |
| Ag3 | 1 | 0.791 0.753 0.950 | 19 | 18.616 | +0.384 | 21.38 | 1.72 |
| Ag4 | 1 | 0.912 0.503 0.291 | 19 | 18.673 | +0.327 | 25.19 | 1.82 |
| Ag5 | 1 | 0.257 0.504 0.539 | 19 | 18.631 | +0.369 | 20.96 | 1.71 |
| Ag6 | 1 | 0.870 0.253 0.951 | 19 | 18.613 | +0.387 | 21.36 | 1.72 |
| I1 | 1 | 0.191 0.753 0.453 | 7 | 7.363 | -0.363 | 38.68 | 2.10 |
| I2 | 1 | 0.851 0.003 0.030 | 7 | 7.443 | -0.443 | 37.20 | 2.07 |
| I3 | 1 | 0.679 0.003 0.381 | 7 | 7.355 | -0.355 | 39.31 | 2.11 |
| I4 | 1 | 0.628 0.003 0.204 | 7 | 7.394 | -0.394 | 39.08 | 2.11 |
| I5 | 1 | 0.205 0.753 0.297 | 7 | 7.350 | -0.350 | 39.20 | 2.11 |
| I6 | 1 | 0.092 0.753 0.145 | 7 | 7.457 | -0.457 | 39.32 | 2.11 |
| I7 | 1 | 0.328 0.753 0.970 | 7 | 7.630 | -0.630 | 45.07 | 2.21 |
| I8 | 1 | 0.727 0.007 0.540 | 7 | 7.588 | -0.588 | 44.94 | 2.21 |
| I9 | 1 | 0.815 0.003 0.873 | 7 | 7.678 | -0.678 | 46.46 | 2.23 |
| I10 | 1 | 0.770 0.004 0.697 | 7 | 7.875 | -0.875 | 52.92 | 2.33 |
| I11 | 1 | 0.295 0.753 0.792 | 7 | 7.858 | -0.858 | 53.25 | 2.33 |
| I12 | 1 | 0.249 0.754 0.617 | 7 | 7.693 | -0.693 | 46.44 | 2.23 |
| I13 | 1 | 0.191 0.253 0.454 | 7 | 7.363 | -0.363 | 38.69 | 2.10 |
| I14 | 1 | 0.851 0.503 0.030 | 7 | 7.443 | -0.443 | 37.21 | 2.07 |
| I15 | 1 | 0.679 0.503 0.381 | 7 | 7.355 | -0.355 | 39.30 | 2.11 |
| I16 | 1 | 0.628 0.503 0.204 | 7 | 7.394 | -0.394 | 39.08 | 2.11 |
| I17 | 1 | 0.205 0.253 0.297 | 7 | 7.350 | -0.350 | 39.21 | 2.11 |
| I18 | 1 | 0.092 0.253 0.144 | 7 | 7.459 | -0.459 | 39.46 | 2.11 |
| I19 | 1 | 0.344 0.253 0.969 | 7 | 7.631 | -0.631 | 45.02 | 2.21 |
| I20 | 1 | 0.727 0.507 0.539 | 7 | 7.589 | -0.589 | 44.93 | 2.21 |
| I21 | 1 | 0.815 0.503 0.873 | 7 | 7.678 | -0.678 | 46.46 | 2.23 |
| I22 | 1 | 0.771 0.504 0.697 | 7 | 7.875 | -0.875 | 52.88 | 2.33 |
| I23 | 1 | 0.294 0.254 0.792 | 7 | 7.858 | -0.858 | 53.28 | 2.33 |
| I24 | 1 | 0.249 0.254 0.617 | 7 | 7.693 | -0.693 | 46.44 | 2.23 |

For an error bar the charges were found again in r²SCAN with lighter settings: 500 eV, a 2×2×1 mesh, a grid of 90×120×384 points and no rVV10.

```
* Integrated atomic properties
# Integrable properties 1 to 4
# Id   cp   ncp   Name  Z   mult     Volume            Pop             Lap          electrons
  1    1    1      Li   3   --   3.04952786E+01  2.09236442E+00 -1.82613232E-01  2.09002641E+00
  2    2    2      Li   3   --   3.04685208E+01  2.09119783E+00 -5.82791747E-02  2.09027714E+00
  3    3    3      Na   11  --   6.70788937E+01  9.95364690E+00  1.66031031E-01  6.14216833E+00
  4    4    4      Na   11  --   6.76261121E+01  1.00714261E+01  1.57559314E-01  6.13982332E+00
  5    5    5      Na   11  --   6.74048598E+01  1.00613837E+01 -5.94782752E-02  6.14154275E+00
  6    6    6      Na   11  --   6.70446850E+01  9.95693427E+00  1.02569575E-01  6.14225480E+00
  7    7    7      Na   11  --   6.76458863E+01  9.97317992E+00  1.77667385E-01  6.13994116E+00
  8    8    8      Na   11  --   6.74068052E+01  9.99430882E+00 -9.81513620E-02  6.14143346E+00
  9    9    9      Cu   29  --   1.08499227E+02  2.86310281E+01 -1.92693700E-02  1.06311010E+01
  10   10   10     Cu   29  --   1.14068578E+02  2.74698194E+01 -1.93991146E-01  1.06181073E+01
  11   11   11     Cu   29  --   1.04978083E+02  2.81765458E+01 -7.26495443E-03  1.06161948E+01
  12   12   12     Cu   29  --   1.08767965E+02  2.78122558E+01  1.28453425E-02  1.06298195E+01
  13   13   13     Cu   29  --   1.14093078E+02  2.74317791E+01 -2.99313745E-01  1.06180556E+01
  14   14   14     Cu   29  --   1.04960474E+02  2.80298370E+01 -6.06876670E-03  1.06161859E+01
  15   15   15     Ga   31  --   1.45520252E+02  3.10846079E+01 -7.69568481E-02  1.24984450E+01
  16   16   16     Ga   31  --   1.48010907E+02  2.92196901E+01  1.02574961E-02  1.24902059E+01
  17   17   17     Ga   31  --   1.45578304E+02  2.96562710E+01 -4.68210302E-02  1.24984572E+01
  18   18   18     Ga   31  --   1.47945169E+02  2.91287375E+01  9.79012611E-02  1.24887196E+01
  19   19   19     Ag   47  --   1.69939274E+02  4.51861560E+01 -7.96473435E-02  1.86693276E+01
  20   20   20     Ag   47  --   1.41680826E+02  4.52266306E+01  3.56937175E-01  1.86344950E+01
  21   21   21     Ag   47  --   1.44307636E+02  4.53565742E+01 -4.20523952E-01  1.86176465E+01
  22   22   22     Ag   47  --   1.69927679E+02  4.50767017E+01 -7.46768890E-02  1.86693469E+01
  23   23   23     Ag   47  --   1.41676837E+02  4.51325780E+01  3.94751458E-01  1.86345838E+01
  24   24   24     Ag   47  --   1.44168418E+02  4.50381503E+01 -5.95121681E-01  1.86147875E+01
  25   25   25     I    53  --   2.61023468E+02  5.17263757E+01  2.38174402E-01  7.36661187E+00
  26   26   26     I    53  --   2.50796315E+02  5.08640998E+01  1.46200964E-01  7.44179055E+00
  27   27   27     I    53  --   2.65615167E+02  5.14564247E+01  4.32932881E-02  7.36123954E+00
  28   28   28     I    53  --   2.63780170E+02  5.07921237E+01  4.13193620E-02  7.39972666E+00
  29   29   29     I    53  --   2.64836876E+02  5.12782147E+01  6.61183691E-02  7.35507622E+00
  30   30   30     I    53  --   2.65577182E+02  5.11683160E+01  7.73205565E-02  7.46241370E+00
  31   31   31     I    53  --   3.04217887E+02  5.09880665E+01  4.27485826E-01  7.63047080E+00
  32   32   32     I    53  --   3.03182130E+02  5.17726448E+01 -4.76948834E-01  7.58663486E+00
  33   33   33     I    53  --   3.13493037E+02  5.12670040E+01 -2.30008536E-01  7.67845862E+00
  34   34   34     I    53  --   3.56976004E+02  5.12357053E+01 -7.03745994E-02  7.87612579E+00
  35   35   35     I    53  --   3.59276345E+02  5.14781585E+01  2.93759761E-02  7.85916543E+00
  36   36   36     I    53  --   3.13176191E+02  5.14833419E+01  3.14400762E-02  7.69379067E+00
  37   37   37     I    53  --   2.61081336E+02  5.17221851E+01  2.88394402E-01  7.36670911E+00
  38   38   38     I    53  --   2.50888435E+02  5.07049773E+01  1.09545718E-01  7.44206314E+00
  39   39   39     I    53  --   2.65591878E+02  5.15134191E+01  3.99753913E-02  7.36122934E+00
  40   40   40     I    53  --   2.63769927E+02  5.09813664E+01  6.24409829E-02  7.39972136E+00
  41   41   41     I    53  --   2.64878835E+02  5.13444509E+01  4.53713628E-02  7.35461945E+00
  42   42   42     I    53  --   2.66525875E+02  5.11638510E+01  2.48071875E-02  7.46448177E+00
  43   43   43     I    53  --   3.03888499E+02  5.28076555E+01  6.60804478E-01  7.63107224E+00
  44   44   44     I    53  --   3.03114367E+02  5.20383929E+01 -5.52049407E-01  7.58729526E+00
  45   45   45     I    53  --   3.13459386E+02  5.11575827E+01 -1.99291008E-01  7.67860730E+00
  46   46   46     I    53  --   3.56714626E+02  5.11008196E+01  2.86660955E-02  7.87634948E+00
  47   47   47     I    53  --   3.59530767E+02  5.12731763E+01  1.10676540E-02  7.85917869E+00
  48   48   48     I    53  --   3.13157668E+02  5.14149707E+01 -1.01471979E-01  7.69422708E+00
------------------------------------------------------------------------------------------------
  Sum                            9.66384612E+03  1.85458513E+03 -1.77379361E-11  4.48000005E+02
```

critic2 took 16.1 s, reading the grids included, with 16 threads (AMD EPYC).

Then they were found with those settings in the hybrid HSE06.

```
       N       E                     dE             d eps       ncg     rms          rms(c)
DAV:   1    -0.125779508174E+03   -0.12578E+03   -0.62065E+00  3264   0.186E+01    0.262E+00
DAV:   2    -0.125977542019E+03   -0.19803E+00   -0.22990E+00  2760   0.635E+00    0.374E+00
DAV:   3    -0.125966119813E+03    0.11422E-01   -0.28221E-01  3176   0.309E+00    0.426E+00
DAV:   4    -0.125965941964E+03    0.17785E-03   -0.10708E-01  3288   0.137E+00    0.383E+00
DAV:   5    -0.125964870501E+03    0.10715E-02   -0.14283E-02  2592   0.740E-01    0.304E+00
DAV:   6    -0.125964142205E+03    0.72830E-03   -0.30421E-03  1656   0.326E-01    0.241E+00
DAV:   7    -0.125964058563E+03    0.83641E-04   -0.24390E-03  1560   0.157E-01    0.189E+00
DAV:   8    -0.125964031550E+03    0.27013E-04   -0.64617E-04  1232   0.135E-01    0.146E+00
DAV:   9    -0.125964074545E+03   -0.42995E-04   -0.91199E-04  1264   0.105E-01    0.117E+00
DAV:  10    -0.125964168483E+03   -0.93938E-04   -0.84050E-04  1240   0.110E-01    0.980E-01
DAV:  11    -0.125964252793E+03   -0.84310E-04   -0.49015E-04  1160   0.849E-02    0.763E-01
DAV:  12    -0.125964320492E+03   -0.67699E-04   -0.40214E-04  1160   0.866E-02    0.597E-01
DAV:  13    -0.125964377044E+03   -0.56552E-04   -0.38066E-04  1136   0.718E-02    0.475E-01
DAV:  14    -0.125964423216E+03   -0.46172E-04   -0.32625E-04  1112   0.722E-02
   1 F= -.12596442E+03 E0= -.12596442E+03  d E =-.144355E-58
```

```
* Integrated atomic properties
# Integrable properties 1 to 4
# Id   cp   ncp   Name  Z   mult     Volume            Pop             Lap          electrons
  1    1    1      Li   3   --   3.10654967E+01  2.10055376E+00 -1.11487349E-01  2.09792061E+00
  2    2    2      Li   3   --   3.10395894E+01  2.09939948E+00 -4.45592850E-02  2.09818087E+00
  3    3    3      Na   11  --   6.75093134E+01  9.95905035E+00  1.45220970E-01  6.14738256E+00
  4    4    4      Na   11  --   6.80764638E+01  1.00770228E+01  1.35551836E-01  6.14533622E+00
  5    5    5      Na   11  --   6.78425387E+01  1.00669874E+01 -6.29141229E-02  6.14696082E+00
  6    6    6      Na   11  --   6.74751833E+01  9.96234039E+00  9.40919201E-02  6.14747141E+00
  7    7    7      Na   11  --   6.80906686E+01  9.97868086E+00  1.63817421E-01  6.14536750E+00
  8    8    8      Na   11  --   6.78450933E+01  9.99992965E+00 -1.09550147E-01  6.14686864E+00
  9    9    9      Cu   29  --   1.07895635E+02  2.86482536E+01  3.54448867E-04  1.06485586E+01
  10   10   10     Cu   29  --   1.13202967E+02  2.74825479E+01 -1.87772106E-01  1.06304492E+01
  11   11   11     Cu   29  --   1.04415138E+02  2.81913403E+01  6.99813813E-03  1.06307106E+01
  12   12   12     Cu   29  --   1.08156100E+02  2.78292908E+01  3.64135034E-02  1.06471234E+01
  13   13   13     Cu   29  --   1.13226160E+02  2.74445042E+01 -2.91651089E-01  1.06303833E+01
  14   14   14     Cu   29  --   1.04397736E+02  2.80446382E+01  1.03480817E-02  1.06307045E+01
  15   15   15     Ga   31  --   1.44557449E+02  3.10473894E+01 -7.06752465E-02  1.24621483E+01
  16   16   16     Ga   31  --   1.46794680E+02  2.91751573E+01 -7.23844831E-03  1.24467119E+01
  17   17   17     Ga   31  --   1.44614144E+02  2.96190120E+01 -4.26049252E-02  1.24621204E+01
  18   18   18     Ga   31  --   1.46785327E+02  2.90858126E+01  9.65799228E-02  1.24468236E+01
  19   19   19     Ag   47  --   1.69545477E+02  4.51856916E+01 -7.22045110E-02  1.86686814E+01
  20   20   20     Ag   47  --   1.41317341E+02  4.52198472E+01  2.99122258E-01  1.86274520E+01
  21   21   21     Ag   47  --   1.44289990E+02  4.53616767E+01 -4.42785277E-01  1.86233436E+01
  22   22   22     Ag   47  --   1.69534545E+02  4.50762423E+01 -6.71773386E-02  1.86687087E+01
  23   23   23     Ag   47  --   1.41313207E+02  4.51257860E+01  3.33097095E-01  1.86275343E+01
  24   24   24     Ag   47  --   1.44140546E+02  4.50430622E+01 -6.01210040E-01  1.86202866E+01
  25   25   25     I    53  --   2.61603773E+02  5.17198008E+01  2.27279428E-01  7.35964084E+00
  26   26   26     I    53  --   2.51534296E+02  5.08884560E+01  1.36102943E-01  7.46651047E+00
  27   27   27     I    53  --   2.66356464E+02  5.14503999E+01  1.92685854E-02  7.35475735E+00
  28   28   28     I    53  --   2.64472207E+02  5.07963541E+01  2.96323885E-02  7.40370394E+00
  29   29   29     I    53  --   2.65372819E+02  5.12726213E+01  7.85779626E-02  7.34907635E+00
  30   30   30     I    53  --   2.66637291E+02  5.11929519E+01  7.73156839E-02  7.48725240E+00
  31   31   31     I    53  --   3.04338698E+02  5.09936700E+01  4.64692960E-01  7.63674282E+00
  32   32   32     I    53  --   3.03347176E+02  5.17689241E+01 -4.17717681E-01  7.58225505E+00
  33   33   33     I    53  --   3.13201074E+02  5.12615429E+01 -2.13286631E-01  7.67347885E+00
  34   34   34     I    53  --   3.56499949E+02  5.12296552E+01 -5.88161954E-02  7.86994156E+00
  35   35   35     I    53  --   3.58907347E+02  5.14728554E+01  3.01819701E-02  7.85438966E+00
  36   36   36     I    53  --   3.12759858E+02  5.14767217E+01 -2.88963031E-02  7.68670232E+00
  37   37   37     I    53  --   2.61660816E+02  5.17156275E+01  2.71514099E-01  7.35975580E+00
  38   38   38     I    53  --   2.51628185E+02  5.07293671E+01  1.07082962E-01  7.46681598E+00
  39   39   39     I    53  --   2.66332660E+02  5.15073959E+01  1.57673808E-02  7.35474769E+00
  40   40   40     I    53  --   2.64462135E+02  5.09856022E+01  4.85187355E-02  7.40370175E+00
  41   41   41     I    53  --   2.65415152E+02  5.13388776E+01  5.90456290E-02  7.34862669E+00
  42   42   42     I    53  --   2.67580991E+02  5.11881149E+01  3.15371813E-03  7.48891614E+00
  43   43   43     I    53  --   3.04018336E+02  5.28134911E+01  6.74902706E-01  7.63758081E+00
  44   44   44     I    53  --   3.03276907E+02  5.20346193E+01 -4.90949148E-01  7.58286425E+00
  45   45   45     I    53  --   3.13170184E+02  5.11521469E+01 -1.83299390E-01  7.67365582E+00
  46   46   46     I    53  --   3.56237202E+02  5.10947488E+01  2.96185141E-02  7.87014073E+00
  47   47   47     I    53  --   3.59162970E+02  5.12678888E+01  1.84323048E-02  7.85441997E+00
  48   48   48     I    53  --   3.12738839E+02  5.14083109E+01 -1.07888330E-01  7.68709910E+00
------------------------------------------------------------------------------------------------
  Sum                            9.66384612E+03  1.85458436E+03 -2.84210572E-11  4.48000005E+02
```

The error bar is the root of the sum of the squares of the two changes in each element's mean. It covers the settings and the choice between these two functionals, and not the choice of how to divide space.

| Element | First run (e) | Lighter settings (e) | HSE06 (e) | ± |
| --- | --- | --- | --- | --- |
| Na | +0.858 | +0.859 | +0.853 | 0.005 |
| Li | +0.910 | +0.910 | +0.902 | 0.008 |
| Ga | +0.503 | +0.506 | +0.546 | 0.040 |
| Cu | +0.371 | +0.378 | +0.364 | 0.016 |
| Ag | +0.361 | +0.360 | +0.361 | 0.001 |
| I | -0.557 | -0.559 | -0.561 | 0.003 |

Hirshfeld's rule divides space otherwise. It shares the density at each point among the atoms in proportion to their free, neutral densities, and usually gives smaller charges. Here it was applied to the smooth valence density of the first run.

```
* Integrated atomic properties
# Integrable properties 1 to 4
# Id   cp   ncp   Name  Z   mult     Volume            Pop             Lap          electrons
  1    1    1      Li   3   --   1.24494885E+02  2.92984996E+00  1.45710890E+00  2.89422563E+00
  2    2    2      Li   3   --   1.24514190E+02  2.93074402E+00  1.45606465E+00  2.89436592E+00
  3    3    3      Na   11  --   1.55002974E+02  1.07706772E+01  1.03637143E+00  6.83366844E+00
  4    4    4      Na   11  --   1.55369374E+02  1.07835649E+01  1.14489223E+00  6.84933825E+00
  5    5    5      Na   11  --   1.56508556E+02  1.08446348E+01  1.04577800E+00  6.83211225E+00
  6    6    6      Na   11  --   1.54874227E+02  1.07694642E+01  1.03596552E+00  6.83368717E+00
  7    7    7      Na   11  --   1.55375591E+02  1.07669071E+01  1.14519877E+00  6.84941783E+00
  8    8    8      Na   11  --   1.56593595E+02  1.09079442E+01  1.04634015E+00  6.83211765E+00
  9    9    9      Cu   29  --   1.32141214E+02  3.03166615E+01 -4.43424817E-01  1.09142605E+01
  10   10   10     Cu   29  --   1.41986898E+02  3.07909243E+01 -3.78670781E-01  1.09126663E+01
  11   11   11     Cu   29  --   1.30443647E+02  2.77341253E+01 -3.06712538E-01  1.09057094E+01
  12   12   12     Cu   29  --   1.32585267E+02  3.73572473E+01 -4.96829133E-01  1.09143321E+01
  13   13   13     Cu   29  --   1.42029654E+02  3.03507388E+01 -3.74887300E-01  1.09126284E+01
  14   14   14     Cu   29  --   1.30417959E+02  2.77500378E+01 -3.07080590E-01  1.09056585E+01
  15   15   15     Ga   31  --   1.77157830E+02  3.33428346E+01  6.41214682E-01  1.28947292E+01
  16   16   16     Ga   31  --   1.79634885E+02  2.97053665E+01  6.92122572E-01  1.28701506E+01
  17   17   17     Ga   31  --   1.77219207E+02  3.08499222E+01  6.49066405E-01  1.28946862E+01
  18   18   18     Ga   31  --   1.79852357E+02  2.96393215E+01  6.92139938E-01  1.28715943E+01
  19   19   19     Ag   47  --   1.92140549E+02  4.52666087E+01 -2.74563389E-01  1.88653166E+01
  20   20   20     Ag   47  --   1.62747511E+02  4.52250028E+01 -2.20423988E-01  1.88307520E+01
  21   21   21     Ag   47  --   1.64850036E+02  4.53328591E+01 -2.67006183E-01  1.88243487E+01
  22   22   22     Ag   47  --   1.92124860E+02  4.52618649E+01 -2.74650611E-01  1.88653334E+01
  23   23   23     Ag   47  --   1.62718992E+02  4.52322223E+01 -2.21061412E-01  1.88306762E+01
  24   24   24     Ag   47  --   1.65051408E+02  5.70317637E+01 -2.64595584E-01  1.88240100E+01
  25   25   25     I    53  --   2.35424453E+02  5.24584792E+01  2.61429846E-01  7.09096334E+00
  26   26   26     I    53  --   2.24554100E+02  5.13911753E+01 -3.79250661E-01  7.09384879E+00
  27   27   27     I    53  --   2.40467102E+02  5.11586512E+01  3.21321044E-01  7.08966156E+00
  28   28   28     I    53  --   2.37397518E+02  5.14048694E+01  1.19021802E-01  7.11106130E+00
  29   29   29     I    53  --   2.40694272E+02  5.16770002E+01  3.22053435E-01  7.11095390E+00
  30   30   30     I    53  --   2.37713491E+02  6.74121688E+01 -3.56372476E-01  7.10331260E+00
  31   31   31     I    53  --   2.52977697E+02  5.15816039E+01 -5.67378629E-01  7.18981967E+00
  32   32   32     I    53  --   2.53850996E+02  5.16833382E+01 -3.76650031E-01  7.14641857E+00
  33   33   33     I    53  --   2.50474358E+02  5.17760606E+01 -6.14169736E-01  7.15034223E+00
  34   34   34     I    53  --   2.66546680E+02  5.14518024E+01 -1.11708570E+00  7.16254979E+00
  35   35   35     I    53  --   2.70095978E+02  5.16739754E+01 -1.02412509E+00  7.17845517E+00
  36   36   36     I    53  --   2.48693205E+02  5.30050992E+01 -7.02005133E-01  7.14340540E+00
  37   37   37     I    53  --   2.35449451E+02  5.23727822E+01  2.60206866E-01  7.09094328E+00
  38   38   38     I    53  --   2.24611769E+02  5.13434093E+01 -3.81669379E-01  7.09396194E+00
  39   39   39     I    53  --   2.40448434E+02  5.11632573E+01  3.21331331E-01  7.08965935E+00
  40   40   40     I    53  --   2.37391863E+02  5.14798938E+01  1.19441409E-01  7.11106480E+00
  41   41   41     I    53  --   2.40737503E+02  5.17706802E+01  3.36945397E-01  7.11084906E+00
  42   42   42     I    53  --   2.38459681E+02  7.77089603E+01 -3.43346955E-01  7.10725513E+00
  43   43   43     I    53  --   2.52459437E+02  6.64248891E+01 -5.76657881E-01  7.18824637E+00
  44   44   44     I    53  --   2.53788428E+02  5.15742850E+01 -3.77636829E-01  7.14646123E+00
  45   45   45     I    53  --   2.50442992E+02  5.17737547E+01 -6.14162334E-01  7.15036360E+00
  46   46   46     I    53  --   2.66347579E+02  5.13550774E+01 -1.11844626E+00  7.16189057E+00
  47   47   47     I    53  --   2.70284485E+02  5.16123021E+01 -1.02431120E+00  7.17898378E+00
  48   48   48     I    53  --   2.48698981E+02  5.26576894E+01 -7.00839760E-01  7.14374340E+00
------------------------------------------------------------------------------------------------
  Sum                            9.66384612E+03  1.95980249E+03  2.11504148E-09  4.48000000E+02
```

critic2 took 35.8 s, reading the grids included, with 16 threads (AMD EPYC).

| Element | Valence | Mean N | Hirshfeld charge (e) | Bader charge (e) |
| --- | --- | --- | --- | --- |
| Na | 7 | 6.838 | +0.162 | +0.858 |
| Li | 3 | 2.894 | +0.106 | +0.910 |
| Ga | 13 | 12.883 | +0.117 | +0.503 |
| Cu | 11 | 10.911 | +0.089 | +0.371 |
| Ag | 19 | 18.840 | +0.160 | +0.361 |
| I | 7 | 7.131 | -0.131 | -0.557 |

The nominal charges are oxidation states that were assumed with the composition, and not calculated, so they need not be this structure's. Against them the mean Bader charges are Na +0.86 for +1 (86%), Li +0.91 for +1 (91%), Ga +0.50 for +1 (50%), Cu +0.37 for +1 (37%), Ag +0.36 for +1 (36%) and I -0.56 for -1 (56%).

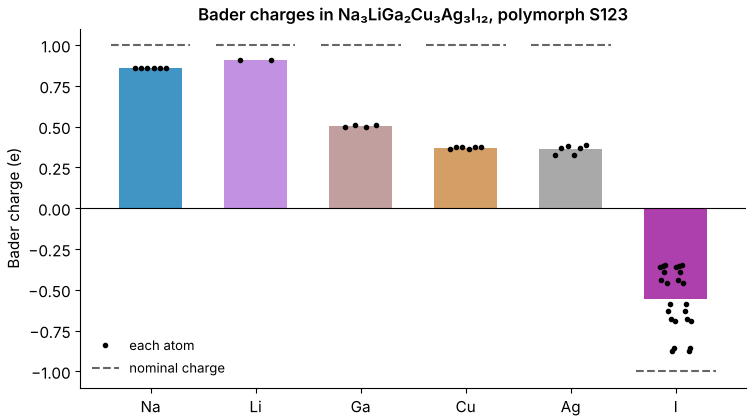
The Bader charge of each atom (dots) and each element's mean (bars), with the assumed nominal charges (dashed).

Neighbours are pairs with no third atom in the sphere that they span, and within 1.2 times either atom's nearest distance, with each distance scaled by the two covalent radii. A contact with under a fifth of the density of the densest one between the same elements is left out, as is one whose line dips twice. Along each pair's straight line the density of all electrons was interpolated, and its least value found. That lies close to the bond critical point of an unbent bond. It is low where closed shells touch, and higher where electrons are shared. Its place divides the distance into two radii.

| Pair | Distance (Å) | In the cell | Least density (e/Å³) | First radius (Å) | Second radius (Å) |
| --- | --- | --- | --- | --- | --- |
| Cu1–I16 | 2.589 | 1 | 0.379 | 1.11 | 1.48 |
| Cu1–I4 | 2.589 | 1 | 0.379 | 1.11 | 1.48 |
| Cu4–I16 | 2.592 | 1 | 0.377 | 1.11 | 1.48 |
| Cu4–I4 | 2.592 | 1 | 0.377 | 1.11 | 1.48 |
| Cu3–I8 | 2.593 | 1 | 0.373 | 1.11 | 1.48 |
| Cu6–I20 | 2.594 | 1 | 0.372 | 1.12 | 1.48 |
| Cu2–I5 | 2.598 | 1 | 0.370 | 1.12 | 1.48 |
| Cu5–I17 | 2.599 | 1 | 0.370 | 1.12 | 1.48 |
| Cu2–I15 | 2.602 | 1 | 0.369 | 1.12 | 1.48 |
| Cu2–I3 | 2.603 | 1 | 0.368 | 1.12 | 1.48 |
| Cu5–I3 | 2.603 | 1 | 0.368 | 1.12 | 1.48 |
| Cu4–I17 | 2.604 | 1 | 0.367 | 1.12 | 1.48 |
| Cu5–I15 | 2.604 | 1 | 0.367 | 1.12 | 1.48 |
| Cu5–I13 | 2.605 | 1 | 0.364 | 1.12 | 1.48 |
| Cu2–I1 | 2.606 | 1 | 0.363 | 1.12 | 1.49 |
| Cu4–I18 | 2.606 | 1 | 0.365 | 1.12 | 1.49 |
| Cu1–I5 | 2.607 | 1 | 0.365 | 1.12 | 1.49 |
| Cu1–I6 | 2.611 | 1 | 0.361 | 1.12 | 1.49 |
| Cu3–I1 | 2.634 | 1 | 0.347 | 1.13 | 1.50 |
| Cu6–I13 | 2.634 | 1 | 0.348 | 1.13 | 1.50 |
| Cu3–I13 | 2.638 | 1 | 0.345 | 1.13 | 1.50 |
| Cu6–I1 | 2.638 | 1 | 0.345 | 1.13 | 1.50 |
| Cu3–I3 | 2.643 | 1 | 0.342 | 1.14 | 1.51 |
| Cu6–I15 | 2.643 | 1 | 0.342 | 1.14 | 1.51 |
| Cu3–Ag2 | 2.711 | 1 | 0.228 | 1.30 | 1.41 |
| Cu6–Ag5 | 2.711 | 1 | 0.228 | 1.30 | 1.41 |
| Ag1–I4 | 2.820 | 1 | 0.310 | 1.30 | 1.52 |
| Ag4–I16 | 2.821 | 1 | 0.310 | 1.30 | 1.52 |
| Ag4–I5 | 2.845 | 1 | 0.297 | 1.31 | 1.54 |
| Ag1–I17 | 2.846 | 1 | 0.297 | 1.31 | 1.54 |
| Ag1–I5 | 2.846 | 1 | 0.297 | 1.31 | 1.54 |
| Ag4–I17 | 2.847 | 1 | 0.296 | 1.31 | 1.54 |
| Ag1–I3 | 2.851 | 1 | 0.295 | 1.31 | 1.54 |
| Ag4–I15 | 2.851 | 1 | 0.295 | 1.31 | 1.54 |
| Ag2–I8 | 2.951 | 1 | 0.241 | 1.36 | 1.59 |
| Ag5–I20 | 2.952 | 1 | 0.241 | 1.36 | 1.59 |
| Ag3–I7 | 2.973 | 1 | 0.235 | 1.37 | 1.61 |
| Ag3–I21 | 2.982 | 1 | 0.228 | 1.37 | 1.61 |
| Ag6–I19 | 2.982 | 1 | 0.230 | 1.37 | 1.61 |
| Ag2–I12 | 2.984 | 1 | 0.227 | 1.37 | 1.61 |
| Ag3–I9 | 2.984 | 1 | 0.227 | 1.37 | 1.61 |
| Ag5–I24 | 2.984 | 1 | 0.226 | 1.37 | 1.61 |
| Ag6–I9 | 2.986 | 1 | 0.226 | 1.37 | 1.61 |
| Ag6–I21 | 2.989 | 1 | 0.224 | 1.37 | 1.61 |
| Ag5–I12 | 2.991 | 1 | 0.223 | 1.38 | 1.62 |
| Ag2–I24 | 2.992 | 1 | 0.223 | 1.38 | 1.62 |
| Ag6–I14 | 3.025 | 1 | 0.210 | 1.39 | 1.63 |
| Ag6–I2 | 3.026 | 1 | 0.210 | 1.39 | 1.63 |
| Ag3–I2 | 3.031 | 1 | 0.208 | 1.39 | 1.64 |
| Ag3–I14 | 3.032 | 1 | 0.207 | 1.39 | 1.64 |
| Ag5–I1 | 3.139 | 1 | 0.176 | 1.44 | 1.70 |
| Ag2–I13 | 3.140 | 1 | 0.176 | 1.44 | 1.70 |
| Ag2–I1 | 3.145 | 1 | 0.175 | 1.45 | 1.70 |
| Ag5–I13 | 3.147 | 1 | 0.174 | 1.45 | 1.70 |
| Ag2–I8 | 3.322 | 1 | 0.130 | 1.53 | 1.79 |
| Ag5–I20 | 3.322 | 1 | 0.130 | 1.53 | 1.79 |
| Ag6–I19 | 3.365 | 1 | 0.113 | 1.55 | 1.82 |
| Ag3–I7 | 3.381 | 1 | 0.110 | 1.56 | 1.83 |
| Ga1–Ga4 | 3.006 | 1 | 0.160 | 1.53 | 1.47 |
| Ga3–Ga4 | 3.010 | 1 | 0.159 | 1.54 | 1.47 |
| Ga2–Ga3 | 3.012 | 1 | 0.159 | 1.48 | 1.54 |
| Ga1–Ga2 | 3.015 | 1 | 0.158 | 1.54 | 1.48 |
| Ga1–I2 | 2.906 | 1 | 0.255 | 1.25 | 1.66 |
| Ga3–I14 | 2.906 | 1 | 0.255 | 1.25 | 1.66 |
| Ga1–I6 | 3.025 | 1 | 0.208 | 1.33 | 1.69 |
| Ga3–I18 | 3.030 | 1 | 0.207 | 1.33 | 1.70 |
| Ga3–I6 | 3.033 | 1 | 0.206 | 1.33 | 1.70 |
| Ga1–I18 | 3.036 | 1 | 0.205 | 1.34 | 1.70 |
| Ga4–I2 | 3.157 | 1 | 0.164 | 1.39 | 1.77 |
| Ga4–I14 | 3.171 | 1 | 0.160 | 1.40 | 1.78 |
| Ga2–I14 | 3.189 | 1 | 0.155 | 1.40 | 1.79 |
| Ga2–I2 | 3.204 | 1 | 0.151 | 1.41 | 1.79 |
| Ga2–I6 | 3.241 | 1 | 0.139 | 1.46 | 1.78 |
| Ga4–I18 | 3.272 | 1 | 0.131 | 1.47 | 1.80 |
| Ga4–I19 | 3.537 | 1 | 0.084 | 1.59 | 1.95 |
| Ga2–I6 | 3.559 | 1 | 0.088 | 1.64 | 1.92 |
| Ga4–I18 | 3.580 | 1 | 0.086 | 1.65 | 1.93 |
| Ga2–I16 | 3.591 | 1 | 0.079 | 1.62 | 1.98 |
| Ga2–I4 | 3.604 | 1 | 0.077 | 1.62 | 1.98 |
| Ga2–I7 | 3.637 | 1 | 0.072 | 1.64 | 2.00 |
| Ga4–I4 | 3.646 | 1 | 0.072 | 1.68 | 1.97 |
| Ga4–I16 | 3.660 | 1 | 0.070 | 1.68 | 1.98 |
| Ga2–Cu1 | 3.416 | 1 | 0.072 | 1.71 | 1.71 |
| Ga4–Cu4 | 3.483 | 1 | 0.066 | 1.74 | 1.74 |
| Na5–I7 | 3.133 | 1 | 0.072 | 1.19 | 1.94 |
| Na5–I19 | 3.135 | 1 | 0.071 | 1.16 | 1.98 |
| Na6–I23 | 3.137 | 1 | 0.070 | 1.19 | 1.94 |
| Na2–I19 | 3.138 | 1 | 0.071 | 1.16 | 1.98 |
| Na3–I11 | 3.139 | 1 | 0.070 | 1.19 | 1.95 |
| Na2–I7 | 3.140 | 1 | 0.071 | 1.16 | 1.98 |
| Na4–I22 | 3.141 | 1 | 0.069 | 1.19 | 1.95 |
| Na1–I10 | 3.143 | 1 | 0.069 | 1.19 | 1.95 |
| Na2–I9 | 3.143 | 1 | 0.068 | 1.19 | 1.95 |
| Na5–I21 | 3.143 | 1 | 0.068 | 1.19 | 1.95 |
| Na1–I10 | 3.144 | 1 | 0.069 | 1.19 | 1.95 |
| Na4–I22 | 3.146 | 1 | 0.068 | 1.20 | 1.95 |
| Na3–I11 | 3.149 | 1 | 0.068 | 1.20 | 1.95 |
| Na6–I23 | 3.151 | 1 | 0.068 | 1.20 | 1.95 |
| Na2–I9 | 3.152 | 1 | 0.067 | 1.20 | 1.95 |
| Na3–I22 | 3.153 | 1 | 0.068 | 1.20 | 1.95 |
| Na5–I21 | 3.153 | 1 | 0.067 | 1.20 | 1.95 |
| Na6–I22 | 3.153 | 1 | 0.068 | 1.20 | 1.95 |
| Na3–I10 | 3.154 | 1 | 0.068 | 1.20 | 1.96 |
| Na4–I11 | 3.154 | 1 | 0.068 | 1.20 | 1.96 |
| Na1–I23 | 3.155 | 1 | 0.067 | 1.20 | 1.96 |
| Na6–I10 | 3.155 | 1 | 0.067 | 1.20 | 1.96 |
| Na1–I11 | 3.159 | 1 | 0.067 | 1.20 | 1.96 |
| Na4–I23 | 3.159 | 1 | 0.067 | 1.20 | 1.96 |
| Na4–I24 | 3.168 | 1 | 0.065 | 1.20 | 1.96 |
| Na1–I12 | 3.170 | 1 | 0.065 | 1.20 | 1.97 |
| Na4–I12 | 3.170 | 1 | 0.065 | 1.20 | 1.97 |
| Na1–I24 | 3.172 | 1 | 0.064 | 1.21 | 1.97 |
| Na6–I21 | 3.188 | 1 | 0.062 | 1.21 | 1.98 |
| Na3–I9 | 3.191 | 1 | 0.061 | 1.21 | 1.98 |
| Na3–I21 | 3.195 | 1 | 0.061 | 1.21 | 1.98 |
| Na6–I9 | 3.197 | 1 | 0.061 | 1.21 | 1.98 |
| Na2–I11 | 3.224 | 1 | 0.058 | 1.19 | 2.03 |
| Na5–I11 | 3.232 | 1 | 0.057 | 1.20 | 2.04 |
| Na2–I23 | 3.233 | 1 | 0.057 | 1.20 | 2.04 |
| Na5–I23 | 3.236 | 1 | 0.057 | 1.20 | 2.04 |
| Li2–I20 | 2.920 | 1 | 0.067 | 0.88 | 2.04 |
| Li1–I8 | 2.929 | 1 | 0.066 | 0.88 | 2.05 |
| Li2–I24 | 2.940 | 1 | 0.063 | 0.88 | 2.06 |
| Li2–I8 | 2.941 | 1 | 0.064 | 0.88 | 2.06 |
| Li1–I20 | 2.944 | 1 | 0.064 | 0.88 | 2.06 |
| Li1–I12 | 2.965 | 1 | 0.059 | 0.89 | 2.08 |
| Li1–I10 | 3.056 | 1 | 0.049 | 0.92 | 2.14 |
| Li2–I22 | 3.059 | 1 | 0.048 | 0.92 | 2.14 |
| Li1–I22 | 3.097 | 1 | 0.045 | 0.93 | 2.17 |
| Li2–I10 | 3.115 | 1 | 0.043 | 0.93 | 2.18 |
| Li1–I12 | 3.311 | 1 | 0.029 | 0.99 | 2.32 |
| Li2–I24 | 3.336 | 1 | 0.028 | 1.00 | 2.34 |

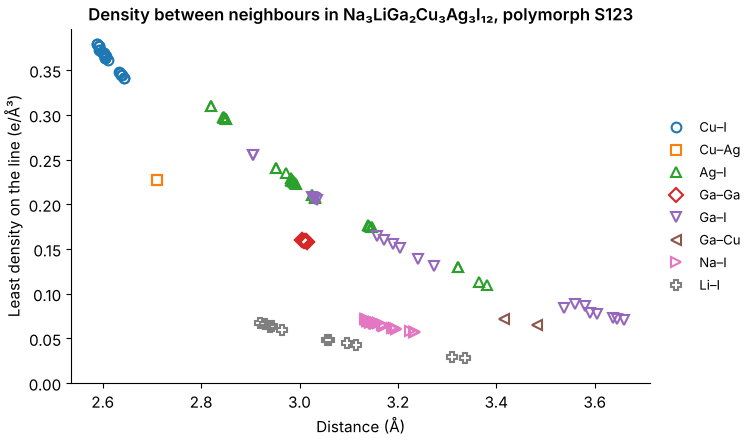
The least electron density on the straight line between each pair of neighbours, against their distance.

This is the density in e/Å³ along the densest contact of each pair of elements, against the share of the way from the first atom to the second.

| Share | Cu–I, 2.59 Å | Cu–Ag, 2.71 Å | Ag–I, 2.82 Å | Ga–Ga, 3.01 Å | Ga–I, 2.91 Å | Ga–Cu, 3.42 Å | Na–I, 3.13 Å | Li–I, 2.92 Å |
| --- | --- | --- | --- | --- | --- | --- | --- | --- |
| 0.15 | 20.4 | 17.2 | 15.7 | 11.7 | 13.5 | 6.54 | 4.45 | 0.986 |
| 0.20 | 6.95 | 5.62 | 7.92 | 2.98 | 3.51 | 1.57 | 1.3 | 0.267 |
| 0.25 | 2.43 | 1.98 | 3.3 | 1.02 | 1.15 | 0.567 | 0.396 | 0.096 |
| 0.30 | 1.01 | 0.853 | 1.39 | 0.501 | 0.526 | 0.285 | 0.141 | 0.0674 |
| 0.35 | 0.547 | 0.453 | 0.66 | 0.31 | 0.329 | 0.168 | 0.077 | 0.0776 |
| 0.40 | 0.399 | 0.293 | 0.39 | 0.221 | 0.264 | 0.11 | 0.0758 | 0.105 |
| 0.45 | 0.383 | 0.235 | 0.313 | 0.177 | 0.258 | 0.0809 | 0.102 | 0.15 |
| 0.50 | 0.435 | 0.232 | 0.327 | 0.161 | 0.293 | 0.072 | 0.152 | 0.219 |
| 0.55 | 0.541 | 0.283 | 0.403 | 0.171 | 0.372 | 0.0789 | 0.234 | 0.322 |
| 0.60 | 0.711 | 0.432 | 0.543 | 0.209 | 0.506 | 0.106 | 0.359 | 0.474 |
| 0.65 | 0.99 | 0.798 | 0.768 | 0.293 | 0.716 | 0.163 | 0.552 | 0.7 |
| 0.70 | 1.6 | 1.69 | 1.18 | 0.482 | 1.09 | 0.294 | 0.859 | 1.08 |
| 0.75 | 3.52 | 3.9 | 2.36 | 1.01 | 2.08 | 0.659 | 1.54 | 2.05 |
| 0.80 | 10.3 | 8.87 | 6.91 | 2.97 | 5.98 | 1.91 | 4.13 | 5.84 |
| 0.85 | 28 | 16.4 | 22.2 | 11.7 | 20.2 | 7.25 | 15.4 | 19.9 |

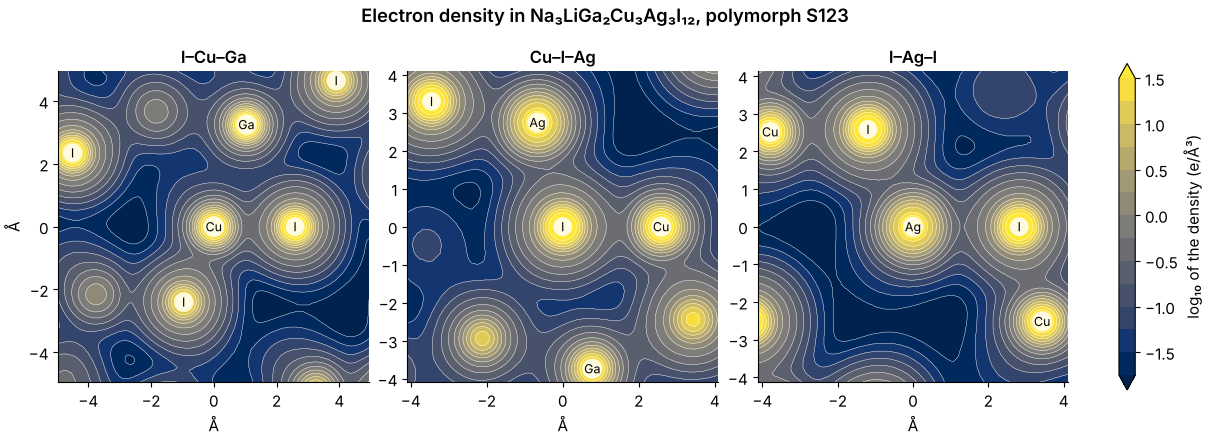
The density of all electrons in planes through I–Cu–Ga, Cu–I–Ag and I–Ag–I, with contours a quarter of a decade apart. Atoms within 0.35 Å of a plane are labelled.

The electron localisation function, ELF, is near 1 where electrons pair, 0.5 in a uniform gas, and near 0 between closed shells. It was found from the smooth valence orbitals on a grid of 40×54×160 points, so it is only qualitative near a nucleus, and means nothing inside the cores. These are its values along the same lines.

| Share | Cu–I | Cu–Ag | Ag–I | Ga–Ga | Ga–I | Ga–Cu | Na–I | Li–I |
| --- | --- | --- | --- | --- | --- | --- | --- | --- |
| 0.25 | 0.16 | 0.21 | 0.54 | 0.25 | 0.20 | 0.24 | 0.24 | 0.00 |
| 0.30 | 0.17 | 0.23 | 0.38 | 0.27 | 0.19 | 0.30 | 0.05 | 0.02 |
| 0.35 | 0.14 | 0.21 | 0.22 | 0.39 | 0.22 | 0.39 | 0.02 | 0.16 |
| 0.40 | 0.17 | 0.20 | 0.15 | 0.49 | 0.33 | 0.29 | 0.07 | 0.59 |
| 0.45 | 0.36 | 0.18 | 0.18 | 0.45 | 0.47 | 0.15 | 0.40 | 0.81 |
| 0.50 | 0.61 | 0.15 | 0.38 | 0.39 | 0.63 | 0.11 | 0.74 | 0.87 |
| 0.55 | 0.78 | 0.16 | 0.66 | 0.39 | 0.78 | 0.12 | 0.84 | 0.89 |
| 0.60 | 0.86 | 0.20 | 0.82 | 0.41 | 0.85 | 0.15 | 0.87 | 0.91 |
| 0.65 | 0.87 | 0.30 | 0.87 | 0.33 | 0.88 | 0.19 | 0.89 | 0.91 |
| 0.70 | 0.86 | 0.44 | 0.87 | 0.25 | 0.88 | 0.19 | 0.89 | 0.90 |
| 0.75 | 0.82 | 0.56 | 0.85 | 0.24 | 0.85 | 0.22 | 0.87 | 0.88 |

| Pair | Mean ELF where the density is least |
| --- | --- |
| Cu–I | 0.26 |
| Cu–Ag | 0.16 |
| Ag–I | 0.16 |
| Ga–Ga | 0.38 |
| Ga–I | 0.23 |
| Ga–Cu | 0.10 |
| Na–I | 0.03 |
| Li–I | 0.01 |

Its maxima above 0.6 that lie over 0.45 Å from every nucleus mark bonding pairs, lone pairs, or the closed outer shell of an anion or a cation. One this close to a heavy atom can lie inside its core. In a void with almost no density the function is unreliable. Those over 0.5 Å beyond the nearest atom's covalent radius aren't listed. This is the highest beside each site.

| Nearest site | ELF | Fractional position | Distance (Å) | Next nearest | Its distance (Å) |
| --- | --- | --- | --- | --- | --- |
| I16 | 0.91 | 0.725 0.500 0.175 | 1.00 | Ga2 | 3.10 |
| I4 | 0.91 | 0.725 0.000 0.175 | 1.00 | Ga2 | 3.08 |
| I8 | 0.91 | 0.750 0.907 0.562 | 1.06 | Li1 | 1.89 |
| I20 | 0.91 | 0.750 0.407 0.562 | 1.06 | Li2 | 1.87 |
| I13 | 0.91 | 0.300 0.259 0.481 | 0.97 | Ag5 | 2.64 |
| I1 | 0.91 | 0.300 0.759 0.481 | 0.97 | Ag2 | 2.64 |
| I9 | 0.90 | 0.975 0.000 0.875 | 1.00 | Na2 | 2.15 |
| I21 | 0.90 | 0.975 0.519 0.875 | 1.01 | Na5 | 2.16 |
| I19 | 0.90 | 0.350 0.148 0.956 | 0.97 | Na2 | 2.30 |
| I7 | 0.90 | 0.300 0.648 0.956 | 0.99 | Na5 | 2.30 |
| I12 | 0.90 | 0.075 0.759 0.619 | 1.09 | Li1 | 1.87 |
| I24 | 0.90 | 0.075 0.259 0.619 | 1.10 | Li2 | 1.85 |
| I18 | 0.90 | 0.975 0.278 0.162 | 0.92 | Ga4 | 2.89 |
| I6 | 0.90 | 0.000 0.778 0.169 | 0.91 | Cu1 | 2.77 |
| I22 | 0.89 | 0.775 0.426 0.669 | 1.01 | Li2 | 2.05 |
| I10 | 0.89 | 0.775 0.926 0.669 | 1.01 | Li1 | 2.05 |
| I23 | 0.89 | 0.300 0.333 0.819 | 0.98 | Na5 | 2.26 |
| I11 | 0.89 | 0.300 0.833 0.819 | 0.99 | Na2 | 2.24 |
| I15 | 0.89 | 0.775 0.500 0.406 | 0.87 | Cu6 | 1.78 |
| I3 | 0.89 | 0.775 0.000 0.406 | 0.87 | Cu3 | 1.78 |
| I5 | 0.89 | 0.150 0.852 0.294 | 0.93 | Ag1 | 1.99 |
| I17 | 0.89 | 0.125 0.167 0.294 | 0.90 | Ag1 | 1.95 |
| I14 | 0.89 | 0.850 0.574 0.006 | 0.88 | Ag3 | 2.16 |
| I2 | 0.89 | 0.850 0.926 0.006 | 0.92 | Ag3 | 2.12 |
| Ag5 | 0.62 | 0.250 0.537 0.556 | 0.54 | I12 | 2.48 |
| Ag2 | 0.62 | 0.250 0.037 0.556 | 0.54 | I24 | 2.47 |
| Ag6 | 0.62 | 0.875 0.296 0.938 | 0.52 | I21 | 2.48 |
| Ag3 | 0.62 | 0.800 0.796 0.938 | 0.51 | I9 | 2.47 |
| Ag1 | 0.62 | 0.950 0.056 0.294 | 0.52 | I17 | 2.34 |
| Ag4 | 0.62 | 0.950 0.556 0.294 | 0.52 | I5 | 2.35 |

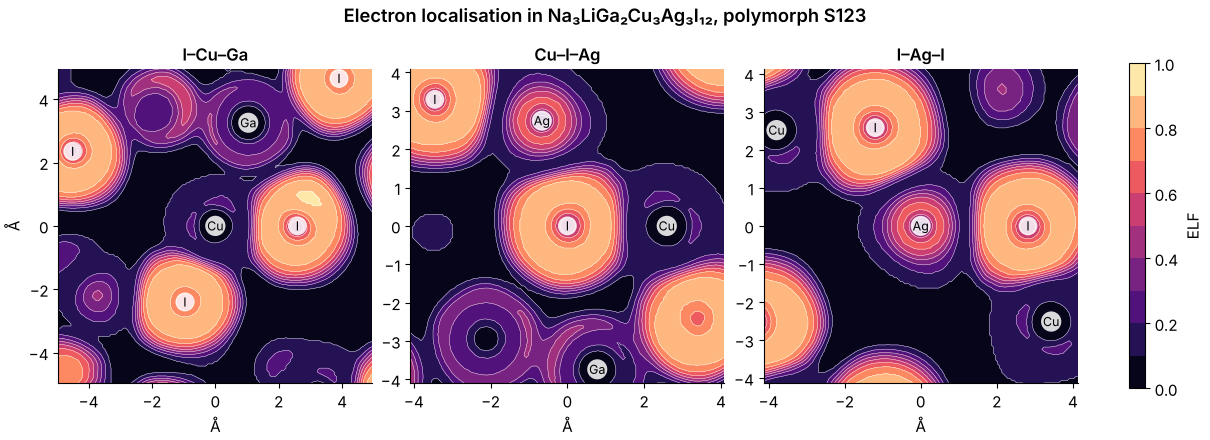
The electron localisation function of the valence electrons in planes through I–Cu–Ga, Cu–I–Ag and I–Ag–I. Atoms within 0.35 Å of a plane are labelled, and values inside their cores mean nothing. Any specks or ragged edges where the density is low are numerical noise.

VASP averages an electron's electrostatic energy in the smooth density over a small sphere round each nucleus. Between atoms of one element, a lower energy tends to bind the core electrons more tightly. It isn't a core level, which also feels exchange and correlation, and the true shape of the atom's own shells inside its sphere. So calculated core levels can split by more or less. These are VASP's values in eV, with the atoms in order of atomic number.

```
 average (electrostatic) potential at core
       1 -43.2258       2 -43.2126       3 -50.7843       4 -50.7331       5 -50.8454
       6 -50.7858       7 -50.7324       8 -50.8449       9 -60.2112      10 -60.0668
      11 -60.3160      12 -60.1878      13 -60.0662      14 -60.3170      15-117.5876
      16-117.7319      17-117.5871      18-117.7099      19 -95.3148      20 -95.2747
      21 -95.2776      22 -95.3148      23 -95.2757      24 -95.2750      25 -97.6496
      26 -97.5914      27 -97.6886      28 -97.5867      29 -97.5364      30 -97.5281
      31 -96.9481      32 -97.1597      33 -97.2581      34 -97.0360      35 -97.0132
      36 -97.1560      37 -97.6490      38 -97.5906      39 -97.6888      40 -97.5865
      41 -97.5348      42 -97.4895      43 -96.9625      44 -97.1623      45 -97.2590
      46 -97.0437      47 -97.0081      48 -97.1572
```

| Site | Energy at the core (eV) | Below the element's mean (eV) | Madelung potential of the Bader charges (V) | Of the nominal charges (V) |
| --- | --- | --- | --- | --- |
| Na1 | -50.784 | 0.00 | -5.38 | -7.75 |
| Na2 | -50.733 | -0.05 | -5.76 | -7.59 |
| Na3 | -50.845 | +0.06 | -5.30 | -7.60 |
| Na4 | -50.786 | 0.00 | -5.38 | -7.75 |
| Na5 | -50.732 | -0.06 | -5.76 | -7.59 |
| Na6 | -50.845 | +0.06 | -5.31 | -7.61 |
| Li1 | -43.226 | +0.01 | -6.61 | -8.57 |
| Li2 | -43.213 | -0.01 | -6.61 | -8.57 |
| Ga1 | -117.588 | -0.07 | -2.96 | -5.32 |
| Ga2 | -117.732 | +0.08 | -2.77 | -4.81 |
| Ga3 | -117.587 | -0.07 | -2.96 | -5.32 |
| Ga4 | -117.710 | +0.06 | -2.81 | -4.88 |
| Cu1 | -60.211 | +0.02 | -4.01 | -9.07 |
| Cu2 | -60.067 | -0.13 | -4.65 | -10.28 |
| Cu3 | -60.316 | +0.12 | -4.30 | -8.96 |
| Cu4 | -60.188 | -0.01 | -4.05 | -9.13 |
| Cu5 | -60.066 | -0.13 | -4.65 | -10.29 |
| Cu6 | -60.317 | +0.12 | -4.30 | -8.96 |
| Ag1 | -95.315 | +0.03 | -3.98 | -9.07 |
| Ag2 | -95.275 | -0.01 | -3.58 | -7.69 |
| Ag3 | -95.278 | -0.01 | -3.55 | -8.06 |
| Ag4 | -95.315 | +0.03 | -3.98 | -9.07 |
| Ag5 | -95.276 | -0.01 | -3.57 | -7.68 |
| Ag6 | -95.275 | -0.01 | -3.60 | -8.11 |
| I1 | -97.650 | +0.30 | +2.22 | +8.36 |
| I2 | -97.591 | +0.25 | +3.40 | +8.42 |
| I3 | -97.689 | +0.34 | +1.91 | +7.82 |
| I4 | -97.587 | +0.24 | +2.67 | +8.45 |
| I5 | -97.536 | +0.19 | +1.77 | +7.63 |
| I6 | -97.528 | +0.18 | +3.29 | +8.09 |
| I7 | -96.948 | -0.40 | +4.95 | +8.16 |
| I8 | -97.160 | -0.19 | +4.53 | +7.96 |
| I9 | -97.258 | -0.09 | +6.25 | +8.42 |
| I10 | -97.036 | -0.31 | +8.38 | +8.14 |
| I11 | -97.013 | -0.33 | +8.17 | +8.21 |
| I12 | -97.156 | -0.19 | +6.16 | +8.13 |
| I13 | -97.649 | +0.30 | +2.22 | +8.36 |
| I14 | -97.591 | +0.25 | +3.40 | +8.43 |
| I15 | -97.689 | +0.34 | +1.91 | +7.82 |
| I16 | -97.587 | +0.24 | +2.67 | +8.44 |
| I17 | -97.535 | +0.19 | +1.77 | +7.63 |
| I18 | -97.490 | +0.14 | +3.29 | +8.06 |
| I19 | -96.963 | -0.38 | +4.98 | +8.20 |
| I20 | -97.162 | -0.18 | +4.54 | +7.97 |
| I21 | -97.259 | -0.09 | +6.25 | +8.42 |
| I22 | -97.044 | -0.30 | +8.39 | +8.16 |
| I23 | -97.008 | -0.34 | +8.16 | +8.19 |
| I24 | -97.157 | -0.19 | +6.17 | +8.13 |

The Madelung potentials are Ewald sums over point charges at the other nuclei. A higher one binds electrons more tightly, but it leaves out the atom's own charge and the shapes of its neighbours, so it need not follow small shifts. Their energy, E = ½ Σ qV, is -1.39 eV per atom with the Bader charges and -4.01 with the nominal ones.

## Ideal strength of Na3LiGa2Cu3Ag3I12, polymorph S123

The ideal strength is the highest stress that a perfect crystal bears before it gives way. A real one fails at its flaws far sooner, but the ideal strength sets the limit, and shows which bonds go first and whether shear or tension is the easier way to fail.

The settings and the unstrained structure are those of the elastic constants: VASP with plane waves up to 600 eV and r²SCAN+rVV10, in a cell of 48 atoms with a 3×2×1 k-mesh. There is no spin polarisation or spin–orbit coupling. A load is applied in steps, each to the last one's relaxed cell. One strain is imposed, and the other five and the atoms relax until those stresses match the unstrained cell's, to forces under 10 meV/Å, or 20 after eight points. A relaxation starts from a guess in the open learned potential PET-OMat, where that stays near the start. That guess could break a bond too soon, so where the stress falls by over 3% straight after its highest, the step is done again without it. A load ends once its stress has fallen by about 2% from its highest, or after twelve steps, or at a step that doesn't settle. So only the first peak is found, which may be a slip or a change of structure rather than a fracture. The first pull is across the most widely spaced planes. The shear slides the most widely spaced planes along their shortest repeat, in one sense only. The cell keeps whatever symmetry the load leaves it, so a weaker way of failing that breaks that symmetry, or needs a larger cell, would be missed. The numbers of k-points and of points in the Fourier grids stay as they were, so along a stretch the k-mesh gets finer and the grids coarser.

For each point the listings have VASP's last cycle, its energy in eV and its stress, and then the largest force. The stress is in kbar, in the order xx, yy, zz, xy, yz, zx, and is positive in compression. In the tables it is multiplied by −0.1 and resolved on the load. It is the true stress, and the strain is the engineering one. Normal stresses first have the finite basis's offset taken off, which is 0.217 GPa, with tension positive, times the unstrained volume over the cell's own. The unstrained cell keeps a stress of -0.009 -0.005 -0.007 0.002 0.002 0.000 GPa, with tension positive and in the order xx, yy, zz, yz, xz, xy. Indices are the conventional cell's, and Cartesian directions refer to the frame that has x along a and y along b. The unstrained cell's last point was:

```
DAV:  14    -0.861637253903E+03    0.54373E-07   -0.24067E-08  1120   0.132E-03
   1 F= -.86163725E+03 E0= -.86163725E+03  d E =-.219959E-32
  in kB      -2.08314    -2.11874    -2.09896     0.00458    -0.01504    -0.02312
```

Gaps are followed on the k-mesh alone, whose points are in the calculated cell's reciprocal vectors, so the true one may be smaller.

The levels, in eV, are:

```
on the mesh  k = 0.0000 0.0000 0.0000  highest filled 3.5668  lowest empty 5.2306
on the mesh  k = 0.3333 0.5000 0.0000  highest filled 3.1633  lowest empty 5.1946
```

The gap is 5.1946 − 3.5668 = 1.6278 eV.

### The pull across (0 0 1)

In Cartesian axes the pull is along (0.00, 0.00, 1.00). Each step adds a strain of 4% to the last cell.

Step 1:

```
point 1
DAV:  26    -0.861293424729E+03   -0.18575E-05   -0.10167E-06  1384   0.534E-03
   1 F= -.86129342E+03 E0= -.86129342E+03  d E =-.312285E-36
  in kB     -10.54154    -8.16792   -20.33837     0.00408     0.00219    -0.26412
  largest force 156.6 meV/Å
point 2
DAV:  14    -0.861427104876E+03   -0.17806E-05   -0.10685E-05  2288   0.238E-02
   1 F= -.86142710E+03 E0= -.86142710E+03  d E =-.102731E-28
  in kB      -4.22995    -3.57032   -15.11812     0.01602    -0.01404    -0.29634
  largest force 46.7 meV/Å
point 3
DAV:  16    -0.861461805496E+03   -0.15697E-05   -0.68982E-06  2088   0.171E-02
   1 F= -.86146181E+03 E0= -.86146181E+03  d E =-.682800E-28
  in kB      -1.67511    -2.05836   -11.09436     0.02421    -0.04541     0.10056
  largest force 53.1 meV/Å
point 4
DAV:  39    -0.861476929445E+03   -0.67197E-05   -0.13844E-05  1536   0.251E-02
   1 F= -.86147693E+03 E0= -.86147693E+03  d E =-.568610E-18
  in kB      -1.39479    -1.56831   -10.56461     0.02326     0.00271     0.10697
  largest force 50.2 meV/Å
point 5
DAV:  38    -0.861490211917E+03    0.13719E-04   -0.48732E-05  2040   0.962E-02
   1 F= -.86149021E+03 E0= -.86149021E+03  d E =-.204026E-13
  in kB      -2.37132    -2.40997   -11.12660    -0.00705     0.00263    -0.00942
  largest force 42.9 meV/Å
point 6
DAV:  26    -0.861490208422E+03    0.13999E-06   -0.67946E-07  1328   0.423E-03
   1 F= -.86149021E+03 E0= -.86149021E+03  d E =-.195198E-13
  in kB      -1.68210    -1.71698   -10.46116    -0.00617     0.00214    -0.01283
  largest force 43.3 meV/Å
point 7
DAV:  29    -0.861503765712E+03    0.14869E-05   -0.11195E-06  1256   0.834E-03
   1 F= -.86150377E+03 E0= -.86150377E+03  d E =-.176716E-24
  in kB      -1.99534    -2.07140   -10.13192     0.01218    -0.02072     0.00090
  largest force 43.5 meV/Å
point 8
DAV:  40    -0.861513978692E+03   -0.50643E-05   -0.22094E-05  1728   0.255E-02
   1 F= -.86151398E+03 E0= -.86151398E+03  d E =-.170362E-22
  in kB      -1.96469    -2.15403    -9.74136     0.01629    -0.01925    -0.01196
  largest force 56.9 meV/Å
point 9
DAV:  49    -0.861523472665E+03   -0.10885E-04   -0.61906E-06  1200   0.151E-02
   1 F= -.86152347E+03 E0= -.86152347E+03  d E =-.150739E-20
  in kB      -2.24640    -2.46786    -9.82211     0.00999    -0.01694    -0.04125
  largest force 51.7 meV/Å
point 10
DAV:  33    -0.861531436024E+03   -0.11135E-05   -0.14571E-06  1504   0.892E-03
   1 F= -.86153144E+03 E0= -.86153144E+03  d E =-.275027E-14
  in kB      -1.62096    -1.86326    -8.95107    -0.00044    -0.01438    -0.01187
  largest force 51.3 meV/Å
point 11
DAV:  14    -0.861514657269E+03    0.48814E-06   -0.16708E-05  2664   0.237E-02
   1 F= -.86151466E+03 E0= -.86151466E+03  d E =-.902130E-16
  in kB      -2.49289    -2.35782    -9.82600    -0.00919    -0.02484    -0.28809
  largest force 193.9 meV/Å
point 12
DAV:  30    -0.861531397162E+03    0.33104E-06   -0.13551E-05  2200   0.265E-02
   1 F= -.86153140E+03 E0= -.86153140E+03  d E =-.101352E-15
  in kB      -2.01597    -2.24525    -9.34537     0.00010    -0.01507    -0.00975
  largest force 48.8 meV/Å
point 13
DAV:  14    -0.861535462318E+03    0.61779E-06   -0.61069E-06  1968   0.123E-02
   1 F= -.86153546E+03 E0= -.86153546E+03  d E =-.178465E-13
  in kB      -2.11508    -2.14845    -9.43496     0.00988    -0.01362    -0.04314
  largest force 30.0 meV/Å
point 14
DAV:  12    -0.861535797569E+03    0.17170E-05   -0.17722E-06  1368   0.789E-03
   1 F= -.86153580E+03 E0= -.86153580E+03  d E =-.605442E-14
  in kB      -2.02929    -2.00907    -9.19442     0.01270    -0.02093    -0.03097
  largest force 12.2 meV/Å
```

The last point's cell, positions and forces are:

```
  volume of cell :     1457.75
      direct lattice vectors                 reciprocal lattice vectors
    -6.191627654 -0.001505240  0.061764505    -0.161611855 -0.000047960 -0.010370088
    -0.002648496  8.641223106  0.001311282    -0.000027889  0.115724346  0.000024515
     1.749406387  0.006197069-27.263521903    -0.000366127  0.000005457 -0.036702539

 POSITION                                       TOTAL-FORCE (eV/Angst)
 -----------------------------------------------------------------------------------
     -3.70914      6.51055    -16.65714         0.002095      0.002671      0.004212
     -3.71360      2.19020    -16.65891        -0.004943      0.000117      0.000295
     -0.54255      0.03554    -19.11711         0.004267      0.000593      0.002242
     -0.58672      0.03718    -23.89905         0.002380      0.000141      0.000642
     -3.65322      6.51785    -21.27306        -0.000725     -0.002726     -0.001274
     -0.54260      4.35730    -19.12653         0.003309      0.000510      0.001914
     -0.58929      4.35462    -23.88490        -0.000028      0.001948     -0.000975
     -3.65658      2.19304    -21.27424         0.001561     -0.000305      0.000106
     -2.00423      6.51124     -5.99343         0.002050      0.000049     -0.000743
     -1.98256      6.51531    -10.37459        -0.000246     -0.000149      0.000550
     -5.03415      0.03356    -12.55345         0.000530     -0.000439      0.002051
     -2.00251      2.19069     -5.99342         0.000168      0.000170     -0.001486
     -1.98113      2.19464    -10.37566        -0.000177     -0.000152      0.000698
     -5.03558      4.35418    -12.55259         0.000170     -0.000252      0.002535
     -1.57764      0.02566     -2.61237        -0.000359      0.000563     -0.000479
     -3.39736      6.50367     -1.83139        -0.000248      0.000827      0.003025
     -1.57855      4.34550     -2.61090        -0.000650     -0.001308     -0.002012
     -3.39809      2.18364     -1.83164        -0.000485     -0.000546     -0.005034
     -4.92674      0.03167     -8.03925         0.000051      0.000148      0.001226
     -0.60655      0.03428    -14.67823         0.003767     -0.000382     -0.005020
     -3.78383      6.51295    -25.83100         0.003145      0.000971     -0.001509
     -4.92795      4.35211     -8.03864         0.000653      0.000289      0.000480
     -0.61076      4.35571    -14.67448         0.001926      0.001822     -0.004669
     -3.80826      2.19295    -25.82812        -0.003824     -0.000217      0.000007
     -0.34196      6.51554    -12.41278         0.000022     -0.000528      0.000288
     -5.33970      0.02526     -0.71662        -0.000060      0.003784      0.003686
     -3.43384      0.03369    -10.45744        -0.001336     -0.000182     -0.000826
     -3.40140      0.02958     -5.67447        -0.002999      0.000528     -0.002434
     -0.59741      6.51342     -8.18061        -0.001280      0.000009      0.000119
     -0.21808      6.50822     -4.04399        -0.002108      0.000375      0.002033
     -0.57719      6.51376    -26.20386         0.000107     -0.001000     -0.009189
     -3.54911      0.03259    -14.69333        -0.002365     -0.001843     -0.001795
     -3.67354      0.03381    -23.72977        -0.002184      0.000891      0.002506
     -3.63423      0.03521    -18.93029        -0.002182     -0.001350      0.000970
     -0.56017      6.51902    -21.48898        -0.001766      0.000271      0.001071
     -0.50736      6.51448    -16.77138         0.003110     -0.000033     -0.001260
     -0.34061      2.19460    -12.41376        -0.000113     -0.000520      0.000731
     -5.34086      4.34707     -0.71596        -0.000391     -0.003378      0.002817
     -3.43510      4.35430    -10.45691        -0.001132     -0.000318     -0.000897
     -3.40278      4.35051     -5.67383        -0.003013     -0.001297     -0.002518
     -0.59659      2.19289     -8.18120        -0.000111     -0.000139     -0.000472
     -0.21647      2.18798     -4.04532        -0.001178      0.000370      0.004620
     -0.58275      2.19722    -26.21120        -0.001628     -0.000049      0.004145
     -3.55168      4.35130    -14.69312        -0.002174      0.001408     -0.001332
     -3.67652      4.35414    -23.72759        -0.000452     -0.000627      0.002613
     -3.63478      4.35543    -18.93188        -0.001739     -0.000151      0.000647
     -0.56166      2.19358    -21.48806        -0.001581     -0.000274     -0.001439
     -0.51338      2.19654    -16.77275         0.012164     -0.000291     -0.000868
 -----------------------------------------------------------------------------------
    total drift:                                0.046531      0.000929     -0.005072
```

The levels, in eV, are:

```
on the mesh  k = 0.0000 0.0000 0.0000  highest filled 3.5884  lowest empty 4.7305
```

The gap is 4.7305 − 3.5884 = 1.1421 eV.

Step 2:

```
point 1
DAV:  27    -0.861160175245E+03    0.93603E-06   -0.59736E-07  1272   0.370E-03
   1 F= -.86116018E+03 E0= -.86116018E+03  d E =-.119390E-16
  in kB      -2.03451    -1.38672   -15.34748    -0.00405    -0.02874    -0.14502
  largest force 26.0 meV/Å
point 2
DAV:  14    -0.861162947934E+03   -0.69290E-06   -0.65266E-06  1944   0.985E-03
   1 F= -.86116295E+03 E0= -.86116295E+03  d E =-.561019E-16
  in kB      -2.02409    -2.14306   -15.73565     0.01128    -0.00793     0.00434
  largest force 19.0 meV/Å
point 3
DAV:  12    -0.861163420059E+03    0.12834E-05   -0.33820E-06  1568   0.162E-02
   1 F= -.86116342E+03 E0= -.86116342E+03  d E =-.330675E-16
  in kB      -2.01597    -2.25478   -15.64562     0.00964     0.00049    -0.00664
  largest force 16.0 meV/Å
point 4
DAV:  10    -0.861163844652E+03    0.18609E-05   -0.16222E-05  2424   0.273E-02
   1 F= -.86116384E+03 E0= -.86116384E+03  d E =-.175870E-15
  in kB      -1.96484    -2.02177   -15.40555     0.00568    -0.00816    -0.02307
  largest force 13.8 meV/Å
point 5
DAV:  11    -0.861163904297E+03    0.93342E-06   -0.13605E-05  2432   0.158E-02
   1 F= -.86116390E+03 E0= -.86116390E+03  d E =-.566752E-15
  in kB      -2.03171    -2.00677   -15.50140    -0.00290    -0.02240    -0.03034
  largest force 11.5 meV/Å
point 6
DAV:  10    -0.861163324568E+03   -0.27756E-06   -0.26490E-06  1552   0.116E-02
   1 F= -.86116332E+03 E0= -.86116332E+03  d E =-.205137E-14
  in kB      -2.00992    -1.99163   -15.51113     0.00098    -0.02134    -0.00697
  largest force 18.1 meV/Å
point 7
DAV:   9    -0.861164168183E+03   -0.20022E-05   -0.19086E-05  2744   0.245E-02
   1 F= -.86116417E+03 E0= -.86116417E+03  d E =-.160927E-14
  in kB      -2.02462    -2.02751   -15.48654     0.00489    -0.01660    -0.02198
  largest force 8.2 meV/Å
```

The last point's cell, positions and forces are:

```
  volume of cell :     1481.27
      direct lattice vectors                 reciprocal lattice vectors
    -6.083491232 -0.001598273  0.105679090    -0.164571673 -0.000044503 -0.011075048
    -0.002472646  8.593936734  0.002209530    -0.000030359  0.116361096  0.000012217
     1.908918706  0.003476142-28.365934643    -0.000613125  0.000008898 -0.035294814

 POSITION                                       TOTAL-FORCE (eV/Angst)
 -----------------------------------------------------------------------------------
     -3.49508      6.46870    -17.26216         0.000456     -0.002672     -0.007780
     -3.49751      2.17022    -17.27020         0.002525     -0.001122      0.007007
     -0.43292      0.03206    -19.82357         0.000311      0.001935     -0.001088
     -0.51747      0.02943    -24.70949        -0.001239      0.001916      0.000491
     -3.51319      6.47995    -22.05106        -0.000432      0.000198      0.000271
     -0.43449      4.32825    -19.82295         0.001065      0.003136      0.000638
     -0.51870      4.32650    -24.70815        -0.001299      0.001664      0.000157
     -3.51195      2.18245    -22.05238         0.000439      0.001127      0.000484
     -1.77623      6.47751     -6.33527         0.000077     -0.000058     -0.000114
     -1.73973      6.47856    -10.80664        -0.000166     -0.000279      0.000041
     -4.78491      0.03084    -13.05628        -0.000383     -0.000289     -0.000285
     -1.77495      2.18079     -6.33645         0.000004     -0.000117      0.000054
     -1.73831      2.18160    -10.80802         0.000026     -0.000269     -0.000003
     -4.78617      4.32787    -13.05605        -0.000400     -0.000508      0.000440
     -1.69026      0.02823     -2.96483         0.000637     -0.000144      0.000632
     -3.40224      6.47189     -1.62541        -0.000886     -0.000462     -0.000542
     -1.69114      4.32515     -2.96330         0.000317     -0.000375      0.000552
     -3.40073      2.17483     -1.62631        -0.000508     -0.000631     -0.000337
     -4.62963      0.03273     -8.49339         0.000524     -0.000785     -0.001031
     -0.41679      0.03061    -15.26819         0.005017      0.001590     -0.003155
     -3.62072      6.47886    -26.78432         0.000808     -0.000519      0.001941
     -4.63031      4.32967     -8.49302         0.001153     -0.000616     -0.001764
     -0.41990      4.32873    -15.26644        -0.001325     -0.002858      0.001211
     -3.61085      2.18194    -26.78397        -0.002822     -0.000810      0.001083
     -0.20101      6.47721    -12.93321        -0.000192     -0.000766     -0.000027
     -5.41632      0.02733     -0.67738        -0.001171      0.000112     -0.000286
     -3.20730      0.03243    -10.93642        -0.000010     -0.000353     -0.000448
     -3.20685      0.03148     -6.05633        -0.000446     -0.000201     -0.000331
     -0.42595      6.47872     -8.56790        -0.000132     -0.000111     -0.000066
     -0.13410      6.47526     -4.23986        -0.000087      0.000030      0.000444
     -0.52451      6.47584    -27.07593         0.000884      0.000238      0.000067
     -3.35483      0.02578    -15.24953        -0.000002      0.001528     -0.000361
     -3.55346      0.03234    -24.60542        -0.000434      0.000146      0.000670
     -3.47250      0.03182    -19.62545        -0.000523     -0.000313      0.000055
     -0.47438      6.47637    -22.25395         0.000705      0.000704      0.000623
     -0.39341      6.47563    -17.41013        -0.000239      0.000526     -0.000761
     -0.19973      2.18021    -12.93456        -0.000373      0.000051     -0.000784
     -5.41747      4.32443     -0.67632        -0.001214      0.000051     -0.000210
     -3.20846      4.32934    -10.93608        -0.000075     -0.000433     -0.000282
     -3.20836      4.32843     -6.05543        -0.000322     -0.000251     -0.000286
     -0.42473      2.18203     -8.56912        -0.000222     -0.000241     -0.000077
     -0.13277      2.17835     -4.24109        -0.000298      0.000007      0.000605
     -0.51950      2.17893    -27.07761         0.000089      0.000241      0.000182
     -3.35712      4.32215    -15.24971         0.001909     -0.001103      0.000969
     -3.55468      4.32967    -24.60439        -0.000495      0.000132      0.000638
     -3.47401      4.32853    -19.62521        -0.000261      0.000381      0.000390
     -0.47275      2.17923    -22.25529        -0.000783      0.000441      0.000257
     -0.39292      2.17868    -17.41082        -0.000207      0.000133      0.000116
 -----------------------------------------------------------------------------------
    total drift:                                0.001272      0.001882      0.007221
```

The levels, in eV, are:

```
on the mesh  k = 0.0000 0.0000 0.0000  highest filled 3.4866  lowest empty 4.5725
```

The gap is 4.5725 − 3.4866 = 1.0859 eV.

Step 3:

```
point 1
DAV:  23    -0.860379795838E+03   -0.23585E-06   -0.59081E-07  1368   0.360E-03
   1 F= -.86037980E+03 E0= -.86037980E+03  d E =-.973785E-73
  in kB     -10.76864    -6.88617   -30.23344     0.00288    -0.01502    -0.28917
  largest force 187.3 meV/Å
point 2
DAV:  14    -0.860503233998E+03    0.12926E-05   -0.30943E-06  1704   0.165E-02
   1 F= -.86050323E+03 E0= -.86050323E+03  d E =-.353430E-51
  in kB      -5.11212    -3.43785   -26.09193     0.00953    -0.01703    -0.31437
  largest force 67.9 meV/Å
point 3
DAV:  15    -0.860553704750E+03    0.30953E-06   -0.12156E-05  2424   0.179E-02
   1 F= -.86055370E+03 E0= -.86055370E+03  d E =-.165690E-63
  in kB      -1.59707    -1.86131   -22.03114    -0.00203    -0.02141    -0.11690
  largest force 32.4 meV/Å
point 4
DAV:  37    -0.860569532176E+03    0.32260E-06   -0.11688E-06  1248   0.620E-03
   1 F= -.86056953E+03 E0= -.86056953E+03  d E =-.117122E-64
  in kB      -1.08552    -1.60656   -20.60023    -0.00253     0.00877     0.04698
  largest force 35.8 meV/Å
point 5
DAV:  36    -0.860583165573E+03    0.20974E-05   -0.29515E-06  1440   0.834E-03
   1 F= -.86058317E+03 E0= -.86058317E+03  d E =-.183429E-74
  in kB      -1.27937    -1.65068   -19.71079     0.01493    -0.00304     0.01090
  largest force 53.7 meV/Å
point 6
DAV:  12    -0.860589515443E+03    0.84635E-06   -0.97051E-06  2168   0.199E-02
   1 F= -.86058952E+03 E0= -.86058952E+03  d E =-.839426E-76
  in kB      -1.89991    -1.87925   -19.96781     0.00780    -0.02892     0.04585
  largest force 37.4 meV/Å
point 7
DAV:  14    -0.860591281949E+03   -0.59975E-06   -0.15450E-06  1536   0.107E-02
   1 F= -.86059128E+03 E0= -.86059128E+03  d E =-.449104E-78
  in kB      -2.31496    -2.11207   -20.13411     0.00608     0.00003    -0.00623
  largest force 29.1 meV/Å
point 8
DAV:  10    -0.860592736705E+03   -0.74884E-06   -0.21267E-05  2800   0.274E-02
   1 F= -.86059274E+03 E0= -.86059274E+03  d E =-.149665E-12
  in kB      -2.03719    -2.06752   -19.63996    -0.00165    -0.03410     0.03286
  largest force 37.3 meV/Å
point 9
DAV:  11    -0.860593146019E+03    0.76818E-06   -0.66531E-06  2112   0.992E-03
   1 F= -.86059315E+03 E0= -.86059315E+03  d E =-.551785E-78
  in kB      -1.91861    -2.05590   -19.47347     0.00836    -0.01403     0.05297
  largest force 26.6 meV/Å
point 10
DAV:  13    -0.860594181298E+03   -0.72955E-06   -0.70471E-06  2152   0.106E-02
   1 F= -.86059418E+03 E0= -.86059418E+03  d E =-.181654E-78
  in kB      -1.90037    -1.90552   -19.43262     0.00367    -0.02021     0.03242
  largest force 21.7 meV/Å
point 11
DAV:  12    -0.860594208524E+03   -0.65542E-06   -0.46263E-06  1776   0.912E-03
   1 F= -.86059421E+03 E0= -.86059421E+03  d E =-.628875E-80
  in kB      -2.06750    -1.99290   -19.61428     0.00151    -0.02084     0.01505
  largest force 32.1 meV/Å
point 12
DAV:   9    -0.860595226954E+03   -0.15728E-05   -0.98158E-06  2056   0.231E-02
   1 F= -.86059523E+03 E0= -.86059523E+03  d E =-.167078E-79
  in kB      -2.02680    -2.01318   -19.49220     0.00355    -0.01113     0.01672
  largest force 30.2 meV/Å
point 13
DAV:  10    -0.860594189491E+03    0.12422E-05   -0.12872E-05  2384   0.172E-02
   1 F= -.86059419E+03 E0= -.86059419E+03  d E =-.488941E-78
  in kB      -1.83038    -1.97454   -19.24699     0.01036    -0.03098     0.10750
  largest force 32.0 meV/Å
point 14
DAV:  11    -0.860595723851E+03   -0.16622E-05   -0.46445E-06  1840   0.106E-02
   1 F= -.86059572E+03 E0= -.86059572E+03  d E =-.100921E-78
  in kB      -2.01216    -2.04528   -19.46860     0.00502    -0.02440     0.06626
  largest force 13.5 meV/Å
```

The last point's cell, positions and forces are:

```
  volume of cell :     1513.41
      direct lattice vectors                 reciprocal lattice vectors
    -6.017623913 -0.001272095  0.166928990    -0.166517240 -0.000051340 -0.012209909
    -0.002890928  8.537343289  0.003528722    -0.000024899  0.117132451 -0.000004959
     2.164447090 -0.000789722-29.518460310    -0.000941670  0.000013712 -0.033946154

 POSITION                                       TOTAL-FORCE (eV/Angst)
 -----------------------------------------------------------------------------------
     -3.26706      6.44656    -17.89555         0.001199      0.008204     -0.003695
     -3.25245      2.16167    -17.89818        -0.000309     -0.001693     -0.000133
     -0.26529      0.01919    -20.53212         0.001458     -0.002069      0.001314
     -0.38787      0.01518    -25.50907         0.001183      0.003306     -0.001568
     -3.33137      6.42577    -22.79708         0.001530      0.000590      0.002247
     -0.26665      4.28793    -20.53022         0.001618     -0.001712      0.001726
     -0.38686      4.28441    -25.50964        -0.001151      0.002371     -0.001987
     -3.32757      2.16210    -22.79520        -0.000180     -0.000159      0.000425
     -1.49458      6.43651     -6.70479         0.000974      0.000004     -0.000639
     -1.45288      6.43581    -11.29582        -0.000066      0.000208     -0.000581
     -4.51404      0.03180    -13.59935        -0.000221      0.000023     -0.001281
     -1.49321      2.17026     -6.70650         0.001011     -0.000252     -0.000656
     -1.45169      2.16861    -11.29749        -0.000195      0.000080     -0.000472
     -4.51283      4.30041    -13.60254        -0.002003      0.000166      0.001925
     -1.83213      0.03346     -3.54241         0.001912     -0.000302     -0.002497
     -3.54988      6.43345     -1.31968        -0.000681      0.000076      0.000061
     -1.82203      4.30222     -3.51968         0.003702     -0.000381      0.000197
     -3.54842      2.16156     -1.32165        -0.000718     -0.000138      0.000175
     -4.35190      0.03301     -9.05069        -0.006837      0.004050     -0.010900
     -0.18454      0.02515    -15.89595        -0.003174     -0.010315      0.008053
     -3.44585      6.43368    -27.66592        -0.009019     -0.000539     -0.000456
     -4.34897      4.30150     -9.04557        -0.005107      0.004059     -0.000785
     -0.19192      4.29255    -15.89168         0.009253     -0.005297      0.002838
     -3.44537      2.16004    -27.66793        -0.007416     -0.000211     -0.000210
      0.00432      6.43508    -13.49137         0.000447      0.000547      0.000124
     -5.58030      0.02752     -0.51777        -0.001299     -0.000229     -0.000772
     -2.93663      0.03284    -11.46874        -0.000273      0.000185      0.002672
     -2.97556      0.03390     -6.55523         0.002648     -0.000243      0.001866
     -0.21055      6.43578     -9.01320         0.000374     -0.000311      0.000648
      0.01963      6.43690     -4.51710         0.000964      0.000068     -0.000412
     -0.41636      6.42354    -27.89731         0.000297      0.000059     -0.000183
     -3.11770      0.03461    -15.82167         0.000147     -0.001906     -0.000811
     -3.39354      0.02340    -25.41173        -0.000272      0.000399     -0.000438
     -3.27178      0.02162    -20.29159         0.000800      0.000759     -0.000603
     -0.32651      6.42142    -22.99673         0.001697      0.000423      0.000252
     -0.21688      6.42836    -18.06171         0.002189      0.000417      0.000002
      0.00570      2.16742    -13.49301         0.000356      0.000283      0.000450
     -5.58021      4.29621     -0.51856        -0.001922     -0.000244     -0.001659
     -2.93941      4.30160    -11.46785        -0.000134      0.000181      0.002106
     -2.97786      4.30260     -6.54839         0.001367     -0.000265      0.001137
     -0.20926      2.16894     -9.01498         0.000564      0.000047      0.000858
      0.02101      2.16855     -4.51884         0.000986     -0.000613     -0.000378
     -0.41545      2.15439    -27.89909         0.000242      0.000102     -0.000031
     -3.12273      4.30376    -15.82653         0.000241     -0.002322      0.000890
     -3.39330      4.29169    -25.41402         0.000046      0.000589     -0.000236
     -3.27328      4.29078    -20.29660         0.001041      0.000976      0.001710
     -0.32340      2.15215    -22.99839         0.001602      0.000999     -0.000167
     -0.21180      2.15957    -18.06375         0.001129      0.000030     -0.000125
 -----------------------------------------------------------------------------------
    total drift:                                0.011794     -0.001469     -0.025881
```

The levels, in eV, are:

```
on the mesh  k = 0.0000 0.0000 0.0000  highest filled 3.2829  lowest empty 4.5654
```

The gap is 4.5654 − 3.2829 = 1.2825 eV.

Step 4:

```
point 1
DAV:  23    -0.859669262980E+03   -0.13899E-06   -0.12873E-06  1464   0.812E-03
   1 F= -.85966926E+03 E0= -.85966926E+03  d E =-.106054E-73
  in kB     -10.52160    -6.60706   -33.10046     0.00354    -0.01566    -0.10693
  largest force 165.5 meV/Å
point 2
DAV:  14    -0.859788627066E+03    0.12736E-05   -0.45159E-06  1872   0.118E-02
   1 F= -.85978863E+03 E0= -.85978863E+03  d E =-.616223E-55
  in kB      -4.20970    -2.96864   -29.00649     0.00280    -0.01340    -0.18466
  largest force 77.6 meV/Å
point 3
DAV:  29    -0.859837960262E+03   -0.59929E-06   -0.21973E-07  1144   0.159E-03
   1 F= -.85983796E+03 E0= -.85983796E+03  d E =-.751422E-64
  in kB      -1.69161    -2.00105   -25.88651    -0.00264    -0.02324    -0.01554
  largest force 32.9 meV/Å
point 4
DAV:  30    -0.859866722888E+03   -0.22150E-05   -0.18673E-06  1224   0.994E-03
   1 F= -.85986672E+03 E0= -.85986672E+03  d E =-.922173E-71
  in kB      -1.24744    -1.66564   -23.86068     0.00730     0.00470    -0.00211
  largest force 38.2 meV/Å
point 5
DAV:  22    -0.859905393233E+03    0.17528E-05   -0.15818E-06  1504   0.601E-03
   1 F= -.85990539E+03 E0= -.85990539E+03  d E =-.219351E-75
  in kB      -1.14582    -1.34003   -21.43124     0.00495     0.01138    -0.00223
  largest force 49.6 meV/Å
point 6
DAV:  20    -0.859948788259E+03   -0.23379E-05   -0.21008E-06  1600   0.808E-03
   1 F= -.85994879E+03 E0= -.85994879E+03  d E =-.502877E-80
  in kB      -1.35728    -1.45711   -20.09014     0.01053    -0.00867    -0.14209
  largest force 44.6 meV/Å
point 7
DAV:  18    -0.859993020826E+03    0.23851E-05   -0.48038E-06  1864   0.974E-03
   1 F= -.85999302E+03 E0= -.85999302E+03  d E =-.248955E-13
  in kB      -1.73031    -1.78259   -18.88726     0.00939    -0.04269    -0.02021
  largest force 45.2 meV/Å
point 8
DAV:  16    -0.860028929387E+03   -0.12275E-05   -0.14102E-05  2544   0.273E-02
   1 F= -.86002893E+03 E0= -.86002893E+03  d E =-.133168E-15
  in kB      -2.11998    -2.09933   -17.59809     0.00131    -0.04523     0.10237
  largest force 36.9 meV/Å
point 9
DAV:  46    -0.860028938896E+03   -0.10607E-05   -0.48614E-07  1144   0.322E-03
   1 F= -.86002894E+03 E0= -.86002894E+03  d E =-.901806E-16
  in kB      -2.14038    -2.12131   -17.62442     0.00137    -0.04519     0.10222
  largest force 36.9 meV/Å
point 10
DAV:  15    -0.860057752433E+03   -0.27748E-06   -0.18801E-06  1720   0.647E-03
   1 F= -.86005775E+03 E0= -.86005775E+03  d E =-.733676E-18
  in kB      -1.78509    -1.79746   -15.53771     0.01265    -0.00604    -0.07367
  largest force 22.1 meV/Å
point 11
DAV:  21    -0.860091823120E+03    0.21065E-06   -0.10806E-06  1584   0.616E-03
   1 F= -.86009182E+03 E0= -.86009182E+03  d E =-.390293E-20
  in kB      -1.39000    -1.53925   -12.50425     0.01154    -0.04060    -0.17099
  largest force 38.8 meV/Å
point 12
DAV:  22    -0.860124198779E+03    0.16385E-05   -0.74724E-07  1416   0.369E-03
   1 F= -.86012420E+03 E0= -.86012420E+03  d E =-.660122E-20
  in kB      -1.37335    -1.61216   -10.11772     0.00392     0.01649    -0.14446
  largest force 35.6 meV/Å
point 13
DAV:  20    -0.860147136959E+03   -0.34372E-06   -0.13927E-06  1584   0.599E-03
   1 F= -.86014714E+03 E0= -.86014714E+03  d E =-.455761E-21
  in kB      -1.80315    -1.87881    -8.34255     0.00192     0.01594    -0.04925
  largest force 23.4 meV/Å
point 14
DAV:  21    -0.860147086696E+03    0.18792E-05   -0.10330E-06  1552   0.477E-03
   1 F= -.86014709E+03 E0= -.86014709E+03  d E =-.277483E-13
  in kB      -1.79724    -1.86779    -8.33200     0.00195     0.01550    -0.04592
  largest force 23.4 meV/Å
point 15
DAV:  12    -0.860150788697E+03    0.37695E-06   -0.30069E-06  1648   0.101E-02
   1 F= -.86015079E+03 E0= -.86015079E+03  d E =-.483607E-23
  in kB      -1.85449    -1.94086    -8.01172     0.00983    -0.01860    -0.02897
  largest force 19.5 meV/Å
point 16
DAV:  14    -0.860152339232E+03   -0.11587E-05   -0.10531E-05  2304   0.168E-02
   1 F= -.86015234E+03 E0= -.86015234E+03  d E =-.180909E-19
  in kB      -1.85937    -1.83708    -7.04397    -0.00071    -0.04256    -0.02109
  largest force 35.2 meV/Å
point 17
DAV:  11    -0.860155107030E+03    0.22597E-05   -0.81275E-06  2248   0.181E-02
   1 F= -.86015511E+03 E0= -.86015511E+03  d E =-.485817E-20
  in kB      -1.82595    -1.83008    -6.90919     0.00286    -0.03891    -0.03687
  largest force 13.3 meV/Å
point 18
DAV:  12    -0.860155850891E+03    0.50408E-07   -0.12694E-05  2632   0.202E-02
   1 F= -.86015585E+03 E0= -.86015585E+03  d E =-.332781E-21
  in kB      -1.85672    -1.90521    -6.61651     0.01059    -0.01681    -0.03416
  largest force 18.6 meV/Å
```

The last point's cell, positions and forces are:

```
  volume of cell :     1626.16
      direct lattice vectors                 reciprocal lattice vectors
    -6.166958275 -0.001383324  0.237487657    -0.162673726 -0.000059040 -0.013483497
    -0.003055991  8.610300716 -0.000832513    -0.000023904  0.116139959  0.000055774
     2.546520139  0.015278256-30.722950680    -0.001257463 -0.000003603 -0.032653186

 POSITION                                       TOTAL-FORCE (eV/Angst)
 -----------------------------------------------------------------------------------
     -3.22670      6.49016    -18.58188         0.004925     -0.004083     -0.002224
     -3.18465      2.16866    -18.59099        -0.011667      0.008506     -0.006652
     -0.11909      0.04205    -21.06755         0.006706      0.001611      0.001094
     -0.29085      0.04863    -25.74870        -0.008218     -0.006411      0.003704
     -3.29058      6.48608    -23.21198         0.009278      0.007761      0.002837
     -0.12213      4.34705    -21.06886         0.011637      0.003621      0.001378
     -0.30134      4.34968    -25.75006        -0.004372     -0.000851      0.004813
     -3.28542      2.19263    -23.20958         0.004797     -0.005016      0.001227
     -1.23418      6.49611     -7.72417         0.002594      0.001212     -0.001248
     -1.27361      6.50161    -12.26491         0.000360     -0.000515      0.000495
     -4.39880      0.04196    -14.42616        -0.000098     -0.000718      0.000054
     -1.23250      2.19380     -7.72331         0.002528      0.000668     -0.001241
     -1.27285      2.19555    -12.26350         0.000118     -0.000357      0.000779
     -4.40148      4.34602    -14.42844        -0.000992     -0.000886      0.000227
     -1.46912      0.02710     -4.91697         0.002824      0.000636     -0.002451
     -3.95340      6.47651     -0.06767         0.000301      0.000484      0.000992
     -1.47791      4.33110     -4.92698        -0.000651      0.000440     -0.003264
     -3.95464      2.17372     -0.06831        -0.000633      0.000880     -0.000528
     -4.30431      0.04272    -10.10074        -0.000165     -0.004127      0.002163
     -0.05993      0.04571    -16.65040        -0.006115     -0.004167      0.005156
     -3.44392      6.49234    -27.83265        -0.005359      0.001264     -0.017720
     -4.31252      4.34784    -10.11110         0.004821     -0.003737      0.007079
     -0.07766      4.34986    -16.64005         0.004725     -0.005567     -0.003966
     -3.44062      2.18005    -27.83881        -0.006505      0.007600     -0.012390
      0.28182      6.49991    -14.36705        -0.000309      0.000082      0.001695
     -3.44438      0.03457    -30.03477        -0.000666     -0.000063     -0.002365
     -2.72970      0.04238    -12.39285        -0.001009     -0.000405      0.000995
     -2.71615      0.03812     -7.71858         0.001314      0.000067      0.000356
      0.05939      6.50158    -10.04972        -0.000224     -0.000168     -0.000305
      0.46266      6.48576     -5.76025         0.000740      0.001646     -0.000951
     -0.32234      6.50129    -28.02354        -0.000918      0.000140      0.003798
     -2.98912      0.03086    -16.60107        -0.000740     -0.000180      0.004009
     -3.36726      0.03563    -25.64464        -0.003542      0.001013      0.001083
     -3.19480      0.03620    -20.81759         0.000483     -0.001095     -0.004349
     -0.20713      6.50031    -23.39828         0.000710      0.000267      0.002718
     -0.01779      6.49714    -18.73263        -0.002499      0.000013      0.000485
      0.28237      2.19376    -14.36566         0.000693     -0.000250     -0.000028
     -3.44599      4.34196    -30.03136         0.000260     -0.000659     -0.003728
     -2.72983      4.34783    -12.39664        -0.000692     -0.000675      0.001248
     -2.72005      4.34320     -7.72751         0.000558      0.000097     -0.000299
      0.06098      2.19396    -10.04897        -0.000297     -0.000018     -0.000360
      0.46524      2.18287     -5.76025         0.000310     -0.000997     -0.000785
     -0.31952      2.19536    -28.02575        -0.001395     -0.000684      0.004094
     -2.99903      4.33473    -16.60666         0.000605      0.002178     -0.002433
     -3.37522      4.33848    -25.64838        -0.002439      0.001364      0.000813
     -3.19699      4.34185    -20.82596         0.000121      0.000639      0.009382
     -0.20327      2.19424    -23.39648         0.000231      0.000990      0.001859
     -0.01140      2.19494    -18.73346        -0.002132     -0.001551      0.002753
 -----------------------------------------------------------------------------------
    total drift:                               -0.009172     -0.006334     -0.002382
```

The levels, in eV, are:

```
on the mesh  k = 0.0000 0.0000 0.0000  highest filled 2.6361  lowest empty 4.3183
```

The gap is 4.3183 − 2.6361 = 1.6822 eV.

The table follows the longest of each kind of bond that the unstrained crystal has, which are the contacts within 1.2 times an atom's nearest distance and under 1 Å longer than the sum of the covalent radii, or else under 1.1 times that sum, counting only a cation's distances to anions. Together, the steps are:

| strain (%) | stress (GPa) | energy (meV/atom) | volume (Å³/atom) | space group | gap on the mesh (eV) | longest Ag–I (Å) | longest Cu–I (Å) | longest Ga–I (Å) | longest Li–I (Å) | longest Na–I (Å) |
| --- | --- | --- | --- | --- | --- | --- | --- | --- | --- | --- |
| 0.00 | -0.007 | 0.00 | 29.881 | P1 | 1.628 | 3.442 | 2.641 | 3.573 | 3.373 | 3.226 |
| 4.00 | 0.706 | 2.11 | 30.370 | P1 | 1.142 | 3.252 | 2.644 | 4.411 | 3.204 | 3.272 |
| 8.17 | 1.338 | 9.86 | 30.860 | P1 | 1.086 | 3.180 | 2.662 | 4.928 | 3.198 | 3.338 |
| 12.51 | 1.741 | 21.70 | 31.529 | P1 | 1.282 | 3.225 | 2.661 | 5.681 | 3.227 | 3.380 |
| 17.05 | 0.470 | 30.86 | 33.878 | P1 | 1.682 | 3.252 | 2.661 | 8.049 | 3.212 | 3.255 |

In the relaxed steps the other five stresses stay within 0.009 GPa of the unstrained cell's. The first step's rise in stress over its strain is 17.8 GPa, where the elastic tensor, calculated separately, gives 24.1 for a very small one. The work of a step is the mean of stress times volume at its two ends, times its logarithmic strain, summed over the components. Up to step 3 that comes to 22.1 meV per atom, against a rise in energy of 21.7.

The highest stress is 1.74 GPa, at step 3, so the peak lies at a strain between 8.2 and 17.0%. If the curve bends downwards, no step rises by more than the one before it, so the peak is at most 2 × 1.741 − 1.338 = 2.14 GPa. The strength is then 1.74 to 2.14 GPa. At step 4 the bond that has stretched most in proportion, which need not be the longest, is Ga–I, from 3.54 Å at rest to 8.05. By the last relaxed step a new bond has formed, Ga–I, from 3.87 Å at rest to 3.07, so the structure is rearranging and not only stretching. A contact that was no bond at rest counts as a new one once it comes from beyond 1.25 to within 1.15 times its atom's nearest distance at rest, or from beyond 1.5 to within 1.2, if it is then under 1 Å longer than the sum of the covalent radii.

### The shear on (0 0 1) along [−1 0 0]

In Cartesian axes the plane's normal is (0.00, 0.00, 1.00), and the side that it faces slides along (-1.00, 0.00, 0.00). Each step adds a strain of 5.3% to the last cell.

Step 1:

```
point 1
DAV:  25    -0.861388618713E+03   -0.20274E-05   -0.17055E-06  1480   0.716E-03
   1 F= -.86138862E+03 E0= -.86138862E+03  d E =-.255551E-27
  in kB      -1.41354    -2.28073    -0.48042     0.00342    -0.01135    10.47071
  largest force 265.7 meV/Å
point 2
DAV:  18    -0.861497745093E+03    0.18861E-05   -0.22670E-06  1672   0.978E-03
   1 F= -.86149775E+03 E0= -.86149775E+03  d E =-.124916E-32
  in kB      -1.13026    -2.13841    -1.02843     0.01357    -0.02465     5.57942
  largest force 90.3 meV/Å
point 3
DAV:  33    -0.861515494842E+03   -0.12436E-05   -0.50662E-07  1192   0.484E-03
   1 F= -.86151549E+03 E0= -.86151549E+03  d E =-.554215E-21
  in kB      -1.94443    -2.15005    -2.06697     0.00567    -0.01722     5.61676
  largest force 61.4 meV/Å
point 4
DAV:  42    -0.861526868576E+03   -0.72835E-05   -0.19232E-05  1504   0.168E-02
   1 F= -.86152687E+03 E0= -.86152687E+03  d E =-.257786E-21
  in kB      -1.45782    -1.24824    -1.46578     0.00566    -0.01459     5.37890
  largest force 52.2 meV/Å
point 5
DAV:  54    -0.861534873553E+03   -0.26925E-05   -0.14713E-05  1560   0.160E-02
   1 F= -.86153487E+03 E0= -.86153487E+03  d E =-.214476E-16
  in kB      -2.06451    -1.70286    -1.90890     0.00588     0.00142     5.08598
  largest force 65.8 meV/Å
point 6
DAV:  30    -0.861534723005E+03    0.22655E-05   -0.28690E-06  1752   0.838E-03
   1 F= -.86153472E+03 E0= -.86153472E+03  d E =-.376479E-15
  in kB      -3.44763    -3.07862    -3.26900     0.00664     0.00019     5.08953
  largest force 65.3 meV/Å
point 7
DAV:  14    -0.861545236313E+03   -0.76520E-06   -0.22080E-05  2712   0.187E-02
   1 F= -.86154524E+03 E0= -.86154524E+03  d E =-.192896E-14
  in kB      -1.53704    -1.59308    -1.48143    -0.00742     0.00053     4.85886
  largest force 42.7 meV/Å
point 8
DAV:  12    -0.861551725889E+03   -0.66251E-06   -0.60557E-06  2216   0.923E-03
   1 F= -.86155173E+03 E0= -.86155173E+03  d E =-.819445E-12
  in kB      -1.28784    -1.81456    -1.56727     0.01077    -0.02404     4.69274
  largest force 37.1 meV/Å
point 9
DAV:  13    -0.861555346209E+03    0.11040E-05   -0.74519E-06  1864   0.180E-02
   1 F= -.86155535E+03 E0= -.86155535E+03  d E =-.616649E-12
  in kB      -1.75553    -1.89327    -1.79446     0.01919    -0.03895     4.60939
  largest force 38.9 meV/Å
point 10
DAV:  14    -0.861557889440E+03   -0.36380E-09   -0.16526E-06  1536   0.905E-03
   1 F= -.86155789E+03 E0= -.86155789E+03  d E =-.346868E-24
  in kB      -2.30753    -2.34187    -2.39487     0.00882    -0.01563     4.53043
  largest force 41.6 meV/Å
point 11
DAV:   9    -0.861560686626E+03    0.23737E-05   -0.20221E-05  2712   0.325E-02
   1 F= -.86156069E+03 E0= -.86156069E+03  d E =-.159996E-23
  in kB      -2.39307    -2.21116    -2.31630    -0.00047     0.00045     4.57346
  largest force 22.8 meV/Å
point 12
DAV:  12    -0.861561416390E+03   -0.30070E-06   -0.19067E-05  2840   0.191E-02
   1 F= -.86156142E+03 E0= -.86156142E+03  d E =-.243102E-22
  in kB      -2.17967    -2.08417    -2.08445    -0.00494    -0.01335     4.61921
  largest force 21.0 meV/Å
point 13
DAV:   9    -0.861562383161E+03   -0.10028E-06   -0.74196E-06  1944   0.144E-02
   1 F= -.86156238E+03 E0= -.86156238E+03  d E =-.895124E-23
  in kB      -2.10894    -2.10732    -2.05688     0.00496    -0.01680     4.59818
  largest force 11.7 meV/Å
```

The last point's cell, positions and forces are:

```
  volume of cell :     1442.36
      direct lattice vectors                 reciprocal lattice vectors
    -6.278158875 -0.001536441 -0.000055358    -0.159282201 -0.000047247 -0.017401627
    -0.002638057  8.676739964  0.000588782    -0.000028205  0.115250648  0.000034864
     2.892715045  0.008717644-26.477894250     0.000000332  0.000002563 -0.037767317

 POSITION                                       TOTAL-FORCE (eV/Angst)
 -----------------------------------------------------------------------------------
     -3.15136      6.54240    -16.24272        -0.002412     -0.002720      0.003556
     -3.16507      2.20538    -16.23868        -0.002092      0.001547      0.003286
      0.26012      0.04192    -18.61307        -0.001587     -0.001547      0.000601
      0.45140      0.03859    -23.25663         0.000251      0.000243     -0.001194
     -2.79891      6.54689    -20.71834        -0.002287      0.003454     -0.005125
      0.23004      4.37589    -18.61530         0.004726      0.006120      0.000671
      0.42848      4.38225    -23.25894        -0.004732     -0.002943     -0.004023
     -2.80173      2.20840    -20.72569         0.009701      0.003057      0.005695
     -1.84686      6.53451     -5.81063        -0.002200      0.000019      0.000795
     -1.62787      6.53791    -10.13022        -0.002161      0.000115      0.002143
     -4.64192      0.03278    -12.25366        -0.001317     -0.000459      0.001983
     -1.84405      2.19629     -5.80992        -0.002317     -0.000150      0.001860
     -1.62614      2.19944    -10.12978        -0.001445      0.000164      0.001344
     -4.64307      4.37032    -12.25238        -0.001944     -0.000142      0.002840
     -1.41733      0.02378     -2.44561        -0.003427      0.002656      0.001340
     -3.32535      6.53017     -1.94750         0.007006      0.000147      0.005166
     -1.41883      4.36363     -2.44357        -0.002957     -0.002695      0.001215
     -3.31778      2.19119     -1.93667        -0.002922     -0.000051     -0.006933
     -4.74025      0.02813     -7.87179         0.001286      0.001999     -0.002960
     -0.13581      0.03733    -14.28729         0.001414     -0.000385     -0.001268
     -2.76129      6.54476    -25.15449        -0.001906     -0.001447     -0.005583
     -4.74195      4.36721     -7.87094         0.001767      0.001183     -0.003299
     -0.13891      4.37926    -14.28398         0.003752     -0.001140     -0.002664
     -2.76101      2.20563    -25.15382         0.002851      0.000800      0.002268
      0.13403      6.54147    -12.05589         0.001346     -0.000723     -0.001170
     -5.24554      0.02629     -0.73367         0.000541      0.001312      0.000112
     -3.06882      0.03018    -10.15982        -0.000638      0.000093     -0.000036
     -3.23156      0.02681     -5.49223        -0.000983      0.000520      0.000433
     -0.30253      6.53692     -7.90655         0.002113      0.000199     -0.001282
     -0.05808      6.53367     -3.87883         0.005374      0.000138      0.000253
      0.60198      6.54721    -25.52749        -0.004015     -0.000176      0.001076
     -3.04869      0.03564    -14.30874         0.001245     -0.001119     -0.003741
     -2.67799      0.03732    -23.08375        -0.000756      0.001658      0.002206
     -2.88796      0.04282    -18.43592        -0.003952     -0.004296      0.002577
      0.34923      6.54770    -20.91115        -0.002346      0.000323     -0.000594
      0.16878      6.54676    -16.31992        -0.003669     -0.000373      0.001841
      0.13487      2.20283    -12.05657         0.001396     -0.000969     -0.000911
     -5.24658      4.36452     -0.73186         0.000479     -0.000659      0.000023
     -3.07005      4.36838    -10.15878        -0.000741     -0.000098     -0.000221
     -3.23294      4.36484     -5.49168        -0.000982     -0.000708      0.000337
     -0.30077      2.19836     -7.90621         0.002533      0.000134     -0.002194
     -0.05647      2.19592     -3.87746         0.002838      0.000240      0.000256
      0.60115      2.20825    -25.52163         0.000461     -0.000579     -0.000055
     -3.05000      4.37422    -14.30731         0.001164     -0.000460     -0.004314
     -2.69327      4.37862    -23.08147        -0.000723     -0.002225      0.001647
     -2.90772      4.37749    -18.43474         0.000218     -0.001102      0.001849
      0.34740      2.20900    -20.91403         0.000851      0.001420     -0.000759
      0.16516      2.20974    -16.31764         0.001199     -0.000373      0.000951
 -----------------------------------------------------------------------------------
    total drift:                                0.007268      0.008068     -0.006283
```

The levels, in eV, are:

```
on the mesh  k = 0.0000 0.0000 0.0000  highest filled 3.6254  lowest empty 4.8494
```

The gap is 4.8494 − 3.6254 = 1.2240 eV.

Step 2:

```
point 1
DAV:  32    -0.861210287266E+03    0.73269E-06   -0.74248E-07  1208   0.409E-03
   1 F= -.86121029E+03 E0= -.86121029E+03  d E =-.322619E-20
  in kB      -1.98334    -1.81765    -1.78929    -0.00006    -0.00912    10.10449
  largest force 33.9 meV/Å
point 2
DAV:  12    -0.861211970882E+03    0.11248E-05   -0.62464E-06  1864   0.145E-02
   1 F= -.86121197E+03 E0= -.86121197E+03  d E =-.143766E-19
  in kB      -2.07974    -2.12676    -2.08991    -0.00072    -0.00850    10.05160
  largest force 21.2 meV/Å
point 3
DAV:  11    -0.861212807859E+03   -0.43480E-06   -0.14629E-06  1344   0.845E-03
   1 F= -.86121281E+03 E0= -.86121281E+03  d E =-.321507E-19
  in kB      -2.07493    -2.14435    -2.12249     0.00930    -0.01790    10.05065
  largest force 13.5 meV/Å
point 4
DAV:  10    -0.861211326879E+03    0.13509E-05   -0.48383E-06  1760   0.158E-02
   1 F= -.86121133E+03 E0= -.86121133E+03  d E =-.336992E-19
  in kB      -2.07136    -2.16341    -2.13985     0.01399    -0.01872    10.04897
  largest force 30.6 meV/Å
point 5
DAV:  11    -0.861212869132E+03   -0.75619E-06   -0.11129E-06  1272   0.800E-03
   1 F= -.86121287E+03 E0= -.86121287E+03  d E =-.275568E-19
  in kB      -2.06914    -2.08484    -2.05669     0.00777    -0.01426    10.04108
  largest force 22.2 meV/Å
point 6
DAV:  10    -0.861212514125E+03    0.19811E-05   -0.44357E-06  1680   0.174E-02
   1 F= -.86121251E+03 E0= -.86121251E+03  d E =-.173810E-19
  in kB      -2.04023    -2.01516    -2.00233    -0.00174    -0.01036    10.03278
  largest force 35.4 meV/Å
point 7
DAV:   9    -0.861213082250E+03   -0.30881E-06   -0.13743E-05  2328   0.195E-02
   1 F= -.86121308E+03 E0= -.86121308E+03  d E =-.291464E-19
  in kB      -2.12612    -2.13175    -2.10459     0.00941    -0.01249    10.04465
  largest force 18.2 meV/Å
point 8
DAV:   9    -0.861212941062E+03   -0.64826E-06   -0.93308E-06  1976   0.166E-02
   1 F= -.86121294E+03 E0= -.86121294E+03  d E =-.165694E-19
  in kB      -2.00158    -2.13313    -2.07437     0.00473     0.01303    10.04512
  largest force 19.1 meV/Å
point 9
DAV:   9    -0.861213135287E+03    0.16134E-06   -0.55198E-06  1664   0.163E-02
   1 F= -.86121314E+03 E0= -.86121314E+03  d E =-.287830E-19
  in kB      -2.00609    -2.07499    -2.05758     0.00520    -0.01117    10.04617
  largest force 9.8 meV/Å
```

The last point's cell, positions and forces are:

```
  volume of cell :     1448.77
      direct lattice vectors                 reciprocal lattice vectors
    -6.242057557 -0.001391916 -0.000055125    -0.160203348 -0.000047819 -0.025650871
    -0.002831042  8.682530962  0.001495076    -0.000025683  0.115173778  0.000022442
     4.280120333  0.006163126-26.731642436     0.000000329  0.000006442 -0.037408796

 POSITION                                       TOTAL-FORCE (eV/Angst)
 -----------------------------------------------------------------------------------
     -2.29021      6.54985    -16.38586        -0.005425      0.001201     -0.002287
     -2.26264      2.20873    -16.38240         0.003949      0.000542      0.000331
      1.19163      0.03877    -18.76794        -0.000824      0.000172      0.000355
      1.61409      0.03946    -23.40351         0.000582     -0.000025     -0.000614
     -1.71691      6.55033    -20.88144        -0.000316      0.000038      0.000526
      1.18968      4.38011    -18.76714         0.000711     -0.000224      0.000765
      1.59498      4.37999    -23.40393        -0.001410      0.000162      0.000355
     -1.71602      2.20913    -20.88168        -0.000152      0.000082      0.000345
     -1.44759      6.53853     -5.96713        -0.000354      0.000077      0.000076
     -0.97697      6.54252    -10.28059         0.000022      0.000030      0.000517
     -3.94638      0.03142    -12.41177        -0.000337      0.000001      0.000077
     -1.44617      2.19733     -5.96766        -0.000320      0.000031      0.000317
     -0.97603      2.20138    -10.28080        -0.000110      0.000004      0.000392
     -3.94750      4.37272    -12.41092        -0.000357      0.000059     -0.000393
     -1.36066      0.02413     -2.58369        -0.001528      0.000100     -0.000246
     -3.25199      6.53449     -1.80900        -0.002031     -0.000088      0.000604
     -1.36253      4.36561     -2.58227        -0.001648      0.000278      0.000904
     -3.25102      2.19227     -1.81050        -0.001957      0.000199     -0.001088
     -4.20463      0.02600     -8.13097         0.005212     -0.000573     -0.005292
      0.59752      0.03506    -14.47507         0.003222     -0.005528      0.002586
     -1.40378      6.54625    -25.34484        -0.002572      0.000458     -0.001535
     -4.20671      4.36726     -8.12983         0.004985     -0.000552     -0.004900
      0.59784      4.37368    -14.47542         0.009534      0.000697     -0.002365
     -1.40455      2.20514    -25.35043        -0.002137     -0.000052      0.002007
      0.79057      6.54428    -12.19886         0.000158      0.000002      0.000255
     -5.23879      0.02574     -0.67114        -0.000906      0.000095      0.000410
     -2.42368      0.02992    -10.30303         0.000195     -0.000004      0.000248
     -2.83814      0.02613     -5.65087        -0.000016      0.000245      0.000396
      0.20698      6.53952     -7.98289         0.000107     -0.000010     -0.000031
      0.16445      6.53797     -3.87721        -0.000402      0.000177      0.000546
      1.91074      6.54907    -25.64937        -0.000687      0.000109      0.000049
     -2.30104      0.03512    -14.44159        -0.000276      0.000029      0.000495
     -1.49434      0.03769    -23.24615        -0.000190      0.000351     -0.000207
     -1.94384      0.03754    -18.57918        -0.000420      0.000229      0.000811
      1.41448      6.55046    -21.05575        -0.000239      0.000136      0.000237
      0.98987      6.54884    -16.47154        -0.000594     -0.000175      0.000918
      0.79192      2.20315    -12.19892         0.000207     -0.000121      0.000592
     -5.24030      4.36829     -0.66928        -0.000930      0.000338      0.000389
     -2.42526      4.37134    -10.30186         0.000117      0.000043      0.000335
     -2.83959      4.36740     -5.65009         0.000001      0.000222      0.000395
      0.20841      2.19793     -7.98341         0.000071     -0.000088      0.000014
      0.16595      2.19699     -3.87773        -0.000387      0.000207      0.000568
      1.91169      2.20760    -25.65082        -0.000978      0.000228      0.000109
     -2.30185      4.37796    -14.44050        -0.000377      0.001066      0.000481
     -1.50715      4.37771    -23.24359        -0.001270     -0.000028     -0.000072
     -1.94588      4.37908    -18.57789         0.000423     -0.000107      0.000841
      1.41544      2.20944    -21.05606        -0.000106      0.000113      0.000128
      0.99446      2.20729    -16.47218        -0.000237     -0.000146      0.000657
 -----------------------------------------------------------------------------------
    total drift:                                0.022341     -0.001037     -0.037876
```

The levels, in eV, are:

```
on the mesh  k = 0.0000 0.0000 0.0000  highest filled 3.5838  lowest empty 4.7028
```

The gap is 4.7028 − 3.5838 = 1.1190 eV.

Step 3:

```
point 1
DAV:  28    -0.860625969634E+03   -0.20303E-05   -0.33941E-07  1224   0.220E-03
   1 F= -.86062597E+03 E0= -.86062597E+03  d E =-.252155E-21
  in kB      -2.06173    -1.80723    -1.64273     0.01048    -0.00199    14.86796
  largest force 36.4 meV/Å
point 2
DAV:  28    -0.860632042701E+03   -0.15164E-05   -0.17767E-06  1288   0.723E-03
   1 F= -.86063204E+03 E0= -.86063204E+03  d E =-.109190E-13
  in kB      -2.09011    -2.10720    -1.98444     0.00173    -0.01593    14.59240
  largest force 19.0 meV/Å
point 3
DAV:  12    -0.860633940770E+03    0.24374E-06   -0.53270E-06  1848   0.920E-03
   1 F= -.86063394E+03 E0= -.86063394E+03  d E =-.118002E-23
  in kB      -2.03429    -2.14803    -2.12127     0.00543    -0.01201    14.41313
  largest force 12.1 meV/Å
point 4
DAV:  12    -0.860636153802E+03   -0.17124E-05   -0.22709E-05  3024   0.192E-02
   1 F= -.86063615E+03 E0= -.86063615E+03  d E =-.623999E-23
  in kB      -2.09527    -2.15143    -2.19109    -0.00108    -0.01164    14.14029
  largest force 14.1 meV/Å
point 5
DAV:  17    -0.860633224279E+03   -0.13128E-05   -0.16946E-05  2576   0.254E-02
   1 F= -.86063322E+03 E0= -.86063322E+03  d E =-.952237E-20
  in kB      -1.88113    -1.89342    -2.03121     0.00187    -0.00439    13.21912
  largest force 41.0 meV/Å
point 6
DAV:  21    -0.860637805147E+03    0.13994E-05   -0.17999E-06  1360   0.774E-03
   1 F= -.86063781E+03 E0= -.86063781E+03  d E =-.226521E-18
  in kB      -2.04588    -2.00058    -2.01705     0.00045    -0.01601    13.88263
  largest force 16.1 meV/Å
point 7
DAV:  12    -0.860638002392E+03   -0.11967E-05   -0.51253E-06  1824   0.167E-02
   1 F= -.86063800E+03 E0= -.86063800E+03  d E =-.536941E-18
  in kB      -2.04134    -2.01344    -1.97460     0.00869    -0.01241    13.69393
  largest force 22.1 meV/Å
point 8
DAV:  13    -0.860638422635E+03    0.91879E-06   -0.69267E-06  1912   0.106E-02
   1 F= -.86063842E+03 E0= -.86063842E+03  d E =-.873662E-18
  in kB      -2.04456    -2.04435    -2.03469     0.00977    -0.01294    13.86913
  largest force 10.3 meV/Å
point 9
DAV:  13    -0.860637976324E+03    0.76291E-06   -0.13073E-06  1400   0.639E-03
   1 F= -.86063798E+03 E0= -.86063798E+03  d E =-.201988E-17
  in kB      -2.05326    -2.14180    -2.05658     0.00230    -0.00070    13.91386
  largest force 21.7 meV/Å
point 10
DAV:  10    -0.860638742958E+03   -0.19085E-05   -0.51866E-06  1736   0.122E-02
   1 F= -.86063874E+03 E0= -.86063874E+03  d E =-.969223E-18
  in kB      -2.05736    -2.09789    -2.06056     0.00547    -0.01256    13.87570
  largest force 8.8 meV/Å
```

The last point's cell, positions and forces are:

```
  volume of cell :     1463.70
      direct lattice vectors                 reciprocal lattice vectors
    -6.174406841 -0.001304019 -0.000054538    -0.161958570 -0.000051449 -0.033508598
    -0.002969582  8.690076715  0.001010219    -0.000024304  0.115073771  0.000028866
     5.643977848  0.008034875-27.279296633     0.000000323  0.000004262 -0.036657769

 POSITION                                       TOTAL-FORCE (eV/Angst)
 -----------------------------------------------------------------------------------
     -1.34235      6.55973    -16.71947        -0.007945      0.000215      0.003722
     -1.34101      2.21025    -16.72027        -0.008188     -0.000672      0.002611
      2.10231      0.04101    -19.09793         0.000098     -0.000431      0.000727
      2.65334      0.04037    -23.71470         0.001733      0.000964     -0.000731
     -0.70589      6.55727    -21.25197         0.001294     -0.000286     -0.001311
      2.10104      4.38629    -19.09703         0.000476     -0.000487      0.000112
      2.65226      4.38575    -23.71439         0.001976      0.000042     -0.000734
     -0.70455      2.21266    -21.25282         0.001361      0.000022     -0.000748
     -0.88556      6.54141     -6.23867        -0.000181      0.000599      0.000346
     -0.19499      6.54924    -10.55770        -0.000347      0.000119     -0.000293
     -3.12647      0.03423    -12.73054         0.000331     -0.000399      0.000044
     -0.88412      2.19656     -6.23915        -0.000137      0.000611      0.000448
     -0.19374      2.20431    -10.55824        -0.000320      0.000083     -0.000253
     -3.12720      4.37947    -12.73174         0.000092     -0.000400      0.000300
     -1.38435      0.02261     -2.84953        -0.000571      0.000201     -0.002196
     -3.34862      6.53760     -1.60592        -0.000142      0.000406      0.000036
     -1.38532      4.36755     -2.84861        -0.000614      0.000165     -0.002130
     -3.34681      2.19257     -1.60622        -0.000188      0.000408      0.000137
     -3.53706      0.02675     -8.57043         0.001092      0.000894     -0.001714
      1.42458      0.04043    -14.82708         0.000252     -0.001246      0.001031
     -0.19815      6.55206    -25.75779         0.001424      0.001285      0.000202
     -3.53771      4.37164     -8.57043         0.000812      0.000995     -0.001483
      1.42214      4.38444    -14.82723         0.000811     -0.000509      0.001412
     -0.19475      2.20669    -25.75737         0.000500      0.001342     -0.000848
      1.54396      6.55246    -12.49869        -0.000233     -0.000260     -0.000248
     -5.41429      0.02490     -0.58544         0.000889      0.000259      0.000178
     -1.64468      0.03101    -10.61023        -0.000749      0.000188      0.000256
     -2.28777      0.02364     -6.00660        -0.000176      0.000546     -0.000131
      0.84316      6.54469     -8.19029        -0.000703      0.000338     -0.000331
      0.39907      6.54159     -3.91700         0.000292      0.000400     -0.000927
      3.00755      6.55651    -25.93805         0.001816     -0.000096      0.000535
     -1.46523      0.03934    -14.75587         0.000008     -0.001613      0.000119
     -0.41636      0.03829    -23.62349         0.001830      0.000122     -0.000393
     -1.00093      0.04028    -18.91660         0.000304     -0.000450      0.000232
      2.39108      6.55834    -21.37300         0.000876     -0.000407      0.000458
      1.83836      6.55885    -16.79941        -0.000508     -0.001074      0.000376
      1.54556      2.20777    -12.49900        -0.000254     -0.000321     -0.000243
     -5.41550      4.36982     -0.58495         0.000822      0.000182      0.000162
     -1.64613      4.37615    -10.61071        -0.000750      0.000161      0.000446
     -2.28946      4.36870     -6.00612        -0.000165      0.000559     -0.000121
      0.84453      2.20013     -8.19084        -0.000675      0.000295     -0.000340
      0.40060      2.19651     -3.91755         0.000229      0.000427     -0.000875
      3.00985      2.21128    -25.93861         0.001536      0.000044      0.000744
     -1.46722      4.38423    -14.75740         0.000111     -0.001530      0.000596
     -0.41750      4.38354    -23.62350         0.001833      0.000207     -0.000279
     -1.00202      4.38530    -18.91645         0.000218     -0.000496      0.000308
      2.39244      2.21338    -21.37353         0.000912     -0.000482      0.000354
      1.84029      2.21323    -16.80042        -0.001084     -0.000918      0.000434
 -----------------------------------------------------------------------------------
    total drift:                               -0.024418      0.003658     -0.016041
```

The levels, in eV, are:

```
on the mesh  k = 0.0000 0.0000 0.0000  highest filled 3.4840  lowest empty 4.4808
```

The gap is 4.4808 − 3.4840 = 0.9968 eV.

Step 4:

```
point 1
DAV:  31    -0.859713287642E+03    0.17810E-05   -0.77239E-07  1336   0.281E-03
   1 F= -.85971329E+03 E0= -.85971329E+03  d E =-.331633E-15
  in kB      -2.25754    -1.37521     1.21270     0.00212    -0.00198    24.06725
  largest force 289.3 meV/Å
point 2
DAV:  15    -0.859842728946E+03   -0.22424E-05   -0.23759E-05  2840   0.155E-02
   1 F= -.85984273E+03 E0= -.85984273E+03  d E =-.340550E-25
  in kB      -1.62150    -2.09695    -1.02500    -0.01480    -0.03104    19.45929
  largest force 66.8 meV/Å
point 3
DAV:  15    -0.859883248339E+03   -0.21698E-05   -0.14889E-05  2672   0.192E-02
   1 F= -.85988325E+03 E0= -.85988325E+03  d E =-.355472E-21
  in kB      -1.85557    -2.12975    -2.01704     0.01081    -0.01487    17.87139
  largest force 56.0 meV/Å
point 4
DAV:  17    -0.859924964579E+03   -0.15511E-05   -0.34647E-06  1656   0.931E-03
   1 F= -.85992496E+03 E0= -.85992496E+03  d E =-.204023E-18
  in kB      -2.07899    -1.97477    -2.69798     0.00203    -0.01007    16.78912
  largest force 56.4 meV/Å
point 5
DAV:  19    -0.859962808179E+03    0.55815E-06   -0.92391E-07  1576   0.402E-03
   1 F= -.85996281E+03 E0= -.85996281E+03  d E =-.153639E-17
  in kB      -2.24038    -1.76606    -2.86178     0.00590     0.01017    16.02712
  largest force 52.8 meV/Å
point 6
DAV:  20    -0.860003255328E+03    0.15251E-05   -0.16870E-06  1584   0.702E-03
   1 F= -.86000326E+03 E0= -.86000326E+03  d E =-.812202E-20
  in kB      -2.27519    -1.77350    -2.58172    -0.01709    -0.01619    15.25879
  largest force 65.8 meV/Å
point 7
DAV:  16    -0.860047009482E+03   -0.16637E-06   -0.22907E-05  2632   0.152E-02
   1 F= -.86004701E+03 E0= -.86004701E+03  d E =-.387170E-23
  in kB      -2.19805    -2.06780    -1.70827    -0.01696    -0.00895    14.31108
  largest force 53.4 meV/Å
point 8
DAV:  24    -0.860085949710E+03   -0.22066E-06   -0.13484E-06  1312   0.534E-03
   1 F= -.86008595E+03 E0= -.86008595E+03  d E =-.585783E-26
  in kB      -2.43318    -2.34956    -1.81106    -0.00008    -0.01806    13.05709
  largest force 55.4 meV/Å
point 9
DAV:   5    -0.860125482704E+03   -0.12978E-04   -0.32366E-06  1216   0.659E-03
   1 F= -.86012548E+03 E0= -.86012548E+03  d E =-.150090E-25
  in kB      -2.33402    -2.17238    -1.98732     0.00688    -0.02125    11.85512
  largest force 55.4 meV/Å
point 10
DAV:  33    -0.860125486142E+03    0.14918E-05   -0.30378E-07  1192   0.205E-03
   1 F= -.86012549E+03 E0= -.86012549E+03  d E =-.325214E-23
  in kB      -2.25624    -2.09447    -1.90876     0.00688    -0.02123    11.85543
  largest force 55.9 meV/Å
point 11
DAV:  22    -0.860160197256E+03    0.60497E-06   -0.12464E-06  1656   0.529E-03
   1 F= -.86016020E+03 E0= -.86016020E+03  d E =-.325565E-22
  in kB      -2.66058    -2.68499    -2.63401    -0.00580     0.01036    11.21428
  largest force 86.3 meV/Å
point 12
DAV:  13    -0.860164850949E+03    0.91048E-06   -0.30455E-06  1840   0.678E-03
   1 F= -.86016485E+03 E0= -.86016485E+03  d E =-.142629E-21
  in kB      -1.23770    -1.73912    -1.55956     0.00417    -0.00458    10.87688
  largest force 217.9 meV/Å
point 13
DAV:  12    -0.860169473916E+03    0.12990E-06   -0.95425E-06  2184   0.999E-03
   1 F= -.86016947E+03 E0= -.86016947E+03  d E =-.536219E-24
  in kB      -1.53672    -1.52449    -1.41325     0.01142    -0.02494    10.92525
  largest force 48.3 meV/Å
point 14
DAV:  14    -0.860180613284E+03    0.61998E-06   -0.76157E-06  2024   0.115E-02
   1 F= -.86018061E+03 E0= -.86018061E+03  d E =-.718037E-25
  in kB      -1.35545    -1.33083    -1.30547     0.00909    -0.02896    10.59265
  largest force 35.7 meV/Å
point 15
DAV:  14    -0.860203217688E+03   -0.54972E-06   -0.17252E-05  2800   0.304E-02
   1 F= -.86020322E+03 E0= -.86020322E+03  d E =-.587121E-26
  in kB      -1.60755    -1.61051    -1.65850     0.00475    -0.02092     9.88442
  largest force 29.1 meV/Å
point 16
DAV:  24    -0.860203257538E+03    0.90626E-06   -0.69727E-06  2096   0.104E-02
   1 F= -.86020326E+03 E0= -.86020326E+03  d E =-.539373E-15
  in kB      -1.44785    -1.45571    -1.49719     0.00441    -0.02067     9.88524
  largest force 29.6 meV/Å
point 17
DAV:  19    -0.860226690815E+03    0.21169E-06   -0.11125E-06  1496   0.622E-03
   1 F= -.86022669E+03 E0= -.86022669E+03  d E =-.991619E-12
  in kB      -2.05097    -2.21057    -2.04777     0.01480    -0.00968     8.97572
  largest force 32.1 meV/Å
point 18
DAV:  17    -0.860254089536E+03   -0.10992E-05   -0.11846E-05  2256   0.915E-03
   1 F= -.86025409E+03 E0= -.86025409E+03  d E =-.630230E-12
  in kB      -1.42749    -1.67567    -1.51330     0.00978    -0.00374     8.00236
  largest force 83.6 meV/Å
point 19
DAV:  38    -0.860273016593E+03   -0.11322E-05   -0.11253E-06  1536   0.484E-03
   1 F= -.86027302E+03 E0= -.86027302E+03  d E =-.329715E-13
  in kB      -2.83750    -2.96583    -3.03165    -0.01742     0.00780     6.98349
  largest force 68.8 meV/Å
point 20
DAV:  37    -0.860299770425E+03    0.12573E-04   -0.41867E-05  1904   0.520E-02
   1 F= -.86029977E+03 E0= -.86029977E+03  d E =-.128563E-15
  in kB      -1.85064    -1.94594    -2.11988    -0.02302     0.00531     6.14516
  largest force 81.3 meV/Å
```

The last point's cell, positions and forces are:

```
  volume of cell :     1537.24
      direct lattice vectors                 reciprocal lattice vectors
    -6.197780782 -0.002699693 -0.000054738    -0.161347717 -0.000007606 -0.040164665
    -0.001044903  8.664744360  0.002556625    -0.000050272  0.115410205  0.000009407
     7.125760843  0.005437113-28.625292865     0.000000304  0.000010308 -0.034934063

 POSITION                                       TOTAL-FORCE (eV/Angst)
 -----------------------------------------------------------------------------------
     -0.49258      6.52881    -17.53039        -0.001618      0.004608     -0.015892
     -0.47332      2.19627    -17.52219        -0.001962     -0.000306     -0.002329
      2.87055      0.03712    -19.84532         0.003747     -0.003904     -0.008368
      3.19884      0.04233    -24.43154        -0.006639     -0.007621     -0.011749
     -0.04713      6.53145    -22.09043        -0.012632      0.003918     -0.008463
      2.87092      4.37019    -19.84149         0.006174      0.002032     -0.008306
      3.18275      4.37354    -24.44753        -0.003128     -0.003233      0.000317
     -0.04786      2.20374    -22.08971        -0.013001     -0.001494     -0.005953
      0.41181      6.52678     -6.71783         0.005978     -0.000093      0.001777
      0.87621      6.52929    -11.25297        -0.006062      0.000098     -0.001797
     -2.11578      0.02814    -13.49798        -0.001965     -0.000392      0.001923
      0.41425      2.19430     -6.71960         0.004946      0.000473      0.001082
      0.87403      2.19676    -11.25396        -0.006246      0.000058     -0.001233
     -2.11566      4.36245    -13.49659        -0.002724      0.000187      0.001748
     -0.17890      0.02540     -4.00892         0.040651     -0.002175     -0.001335
     -4.62189      6.51800     -0.86080        -0.026641      0.001646      0.009471
     -0.17997      4.35585     -4.00573         0.042031     -0.001085     -0.002603
     -4.62384      2.18670     -0.86339        -0.026527      0.001342      0.010538
     -2.53327      0.02583     -9.43280         0.081228      0.000795      0.002599
      2.36112      0.03890    -15.54063         0.012509     -0.006089      0.015339
      6.59727      6.53541    -26.66030        -0.062223     -0.000435      0.012534
     -2.53306      4.35958     -9.43115         0.080650     -0.000768      0.003370
      2.35822      4.35622    -15.53694         0.014180      0.010557      0.012736
      6.59833      2.20147    -26.66903        -0.062489     -0.001367      0.017173
      2.58083      6.52988    -13.23504        -0.001910      0.000872     -0.000582
     -0.56024      0.02495     -0.21478        -0.000272      0.001180     -0.005661
     -0.57507      0.02967    -11.39804        -0.001969      0.000115     -0.000852
     -1.03335      0.02797     -6.91588         0.020651      0.000094      0.020025
      1.96946      6.52750     -8.91318        -0.012862     -0.000564     -0.007969
     -4.27718      6.52003     -4.61694        -0.018914      0.000552     -0.017160
      3.41399      6.54233    -26.66337        -0.001692     -0.000823     -0.007294
     -0.52655      0.02887    -15.55472        -0.001414      0.000292     -0.005225
      0.11291      0.03775    -24.49174        -0.007346      0.001520      0.010084
     -0.23546      0.03287    -19.72211        -0.002452      0.003188      0.004478
      3.04618      6.53515    -22.12629        -0.000080      0.000909      0.001114
      2.70529      6.53255    -17.54389        -0.005646     -0.000893     -0.000788
      2.58243      2.19791    -13.23396        -0.001568     -0.001632      0.000626
     -0.56119      4.35937     -0.20821        -0.000463      0.001307     -0.006731
     -0.57537      4.36309    -11.39667        -0.001787     -0.000475     -0.000546
     -1.03435      4.35959     -6.91326         0.021501     -0.000187      0.020289
      1.97055      2.19536     -8.91557        -0.012393      0.000467     -0.007752
     -4.27499      2.18876     -4.61883        -0.018256     -0.000161     -0.017606
      3.41572      2.20262    -26.66598        -0.003460     -0.000104     -0.008138
     -0.52790      4.36303    -15.55407        -0.002385      0.000830     -0.004642
      0.10058      4.36864    -24.48940        -0.003284     -0.000307      0.007944
     -0.23522      4.36803    -19.71948        -0.002383     -0.002578      0.005885
      3.04525      2.20763    -22.12570         0.001427     -0.000185     -0.000961
      2.70659      2.20017    -17.55029        -0.001281     -0.000168     -0.001114
 -----------------------------------------------------------------------------------
    total drift:                                0.033884     -0.007401      0.020284
```

The levels, in eV, are:

```
on the mesh  k = 0.0000 0.0000 0.0000  highest filled 2.9977  lowest empty 4.6166
```

The gap is 4.6166 − 2.9977 = 1.6189 eV.

The table follows the longest of each kind of bond that the unstrained crystal has, which are the contacts within 1.2 times an atom's nearest distance and under 1 Å longer than the sum of the covalent radii, or else under 1.1 times that sum, counting only a cation's distances to anions. Together, the steps are:

| strain (%) | stress (GPa) | energy (meV/atom) | volume (Å³/atom) | space group | gap on the mesh (eV) | longest Ag–I (Å) | longest Cu–I (Å) | longest Ga–I (Å) | longest Li–I (Å) | longest Na–I (Å) |
| --- | --- | --- | --- | --- | --- | --- | --- | --- | --- | --- |
| 0.00 | -0.002 | 0.00 | 29.881 | P1 | 1.628 | 3.442 | 2.641 | 3.573 | 3.373 | 3.226 |
| 5.31 | 0.460 | 1.56 | 30.049 | P1 | 1.224 | 3.384 | 2.646 | 4.158 | 3.331 | 3.210 |
| 10.64 | 1.005 | 8.84 | 30.183 | P1 | 1.119 | 3.344 | 2.649 | 4.432 | 3.281 | 3.218 |
| 15.91 | 1.388 | 20.80 | 30.494 | P1 | 0.997 | 3.286 | 2.653 | 5.021 | 3.182 | 3.230 |
| 21.54 | 0.615 | 27.86 | 32.026 | P1 | 1.619 | 3.312 | 2.692 | 7.547 | 3.198 | 3.239 |

At step 4 the atoms were still moving when the relaxation stopped, with a force of 81 meV/Å, so that row is no relaxed state. In the relaxed steps the other five stresses stay within 0.006 GPa of the unstrained cell's. The first step's rise in stress over its strain is 8.7 GPa, where the elastic tensor, calculated separately, gives 6.4 for a very small one. The work of a step is the mean of stress times volume at its two ends, times its logarithmic strain, summed over the components. Up to step 3 that comes to 21.4 meV per atom, against a rise in energy of 20.8.

The stress was at its highest in the last relaxed step, and the next step did not settle, so that stress, 1.39 GPa at a strain of 15.9%, is only a lower bound on this path's strength. By the last relaxed step a new bond has formed, Ga–I, from 3.87 Å at rest to 3.28, so the structure is rearranging and not only stretching. A contact that was no bond at rest counts as a new one once it comes from beyond 1.25 to within 1.15 times its atom's nearest distance at rest, or from beyond 1.5 to within 1.2, if it is then under 1 Å longer than the sum of the covalent radii.

### All the loads

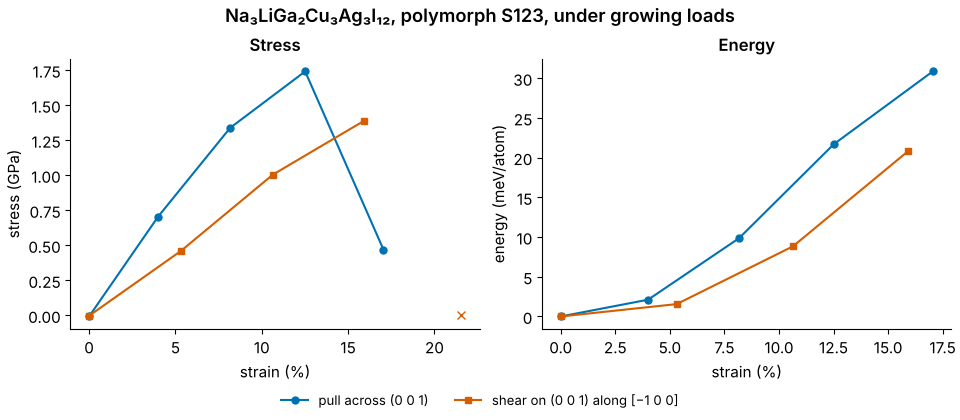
The stress (left) and the energy (right) of polymorph S123 along each load, with the other strains and the atoms relaxed at every step. A curve's peak, which lies near its highest point, is its ideal strength. A curve that ends without a peak gives only a lower bound on its strength. A cross at zero stress marks the strain of a further step, which isn't drawn since its atoms didn't settle.

In the shear on (0 0 1) along [−1 0 0], the atoms were still moving when the last step stopped, with a force of 81 meV/Å. By then the volume had changed by +5.0% in that step and one Ga–I contact had come from 3.87 Å at rest to a bond's 3.03, so the structure may have been changing into another. These strengths are for a perfect crystal at 0 K, with its symmetry kept, and along these loads alone. The weakest direction may be another, and vibrations and flaws would lower them all. Their ranges come from the steps' size alone, and leave out the k-mesh and the functional's error.

These runs' unstrained cell had stopped short of its minimum: a later relaxation ended slightly lower, with some atoms well away from their places here. So the values may be off by more than their error bars or ranges, most of all for the softest strains.

## Thermal expansion and heat capacity of polymorph S123

The phonons here are calculated in the learned interatomic potential that was used for the structure search.

A harmonic crystal doesn't expand. A real one does because its frequencies change with strain, so that straining it can lower the phonons' free energy at the cost of some elastic energy. Two routes are taken. The first expands to first order about the static structure, which gives every direction. The second finds the least of the free energy over several volumes, which also gives the bulk modulus against temperature, but it keeps the static shape of the cell at each volume. Neither includes the change of frequency that the phonons' own amplitudes bring.

### Polymorph S123

The structure (P1, 48 atoms) was taken from DFT and relaxed again in the learned potential, since phonons need a structure at rest in the forces that are used. Its volume went from 29.834 to 29.900 Å³ per atom, a change of 0.2%, and the furthest that an atom moved within the cell was 0.385 Å. The conventional cell is then a = 6.336, b = 8.650 and c = 26.223 Å, with α = 90.0°, β = 92.9° and γ = 90.0°.

The force constants come from moving each of the 48 atoms of the primitive cell by ±0.02 Å along three axes, in a supercell of 1344 atoms whose shortest repeat is 36.6 Å. On a mesh of 12×10×4 wave vectors, which avoids Γ, the frequencies reach 7.16 THz and average 2.66 THz. The lowest is 0.11 THz, so none is imaginary.

The mesh's modes are spread as follows, per atom of the crystal. Each mode is divided among the elements by their shares of its kinetic energy.

| Frequency (THz) | All | Li | Na | Cu | Ga | Ag | I |
| --- | --- | --- | --- | --- | --- | --- | --- |
| 0.00 to 0.24 | 0.0014 | 0.0000 | 0.0000 | 0.0001 | 0.0001 | 0.0002 | 0.0009 |
| 0.24 to 0.48 | 0.0128 | 0.0000 | 0.0003 | 0.0012 | 0.0008 | 0.0022 | 0.0083 |
| 0.48 to 0.72 | 0.0760 | 0.0001 | 0.0010 | 0.0042 | 0.0081 | 0.0232 | 0.0394 |
| 0.72 to 0.96 | 0.2064 | 0.0005 | 0.0020 | 0.0152 | 0.0271 | 0.0653 | 0.0963 |
| 0.96 to 1.19 | 0.2246 | 0.0009 | 0.0032 | 0.0265 | 0.0291 | 0.0546 | 0.1103 |
| 1.19 to 1.43 | 0.2350 | 0.0008 | 0.0059 | 0.0304 | 0.0267 | 0.0347 | 0.1365 |
| 1.43 to 1.67 | 0.2212 | 0.0007 | 0.0065 | 0.0226 | 0.0186 | 0.0207 | 0.1521 |
| 1.67 to 1.91 | 0.2062 | 0.0007 | 0.0050 | 0.0132 | 0.0183 | 0.0145 | 0.1544 |
| 1.91 to 2.15 | 0.1554 | 0.0005 | 0.0035 | 0.0063 | 0.0177 | 0.0112 | 0.1161 |
| 2.15 to 2.39 | 0.1425 | 0.0001 | 0.0021 | 0.0061 | 0.0225 | 0.0179 | 0.0938 |
| 2.39 to 2.63 | 0.1178 | 0.0001 | 0.0015 | 0.0085 | 0.0116 | 0.0240 | 0.0721 |
| 2.63 to 2.87 | 0.1452 | 0.0002 | 0.0023 | 0.0137 | 0.0082 | 0.0298 | 0.0910 |
| 2.87 to 3.11 | 0.1415 | 0.0001 | 0.0021 | 0.0157 | 0.0140 | 0.0268 | 0.0829 |
| 3.11 to 3.34 | 0.0838 | 0.0000 | 0.0009 | 0.0143 | 0.0125 | 0.0184 | 0.0376 |
| 3.34 to 3.58 | 0.0574 | 0.0001 | 0.0002 | 0.0081 | 0.0013 | 0.0092 | 0.0385 |
| 3.58 to 3.82 | 0.1321 | 0.0002 | 0.0238 | 0.0153 | 0.0188 | 0.0145 | 0.0596 |
| 3.82 to 4.06 | 0.2149 | 0.0006 | 0.1000 | 0.0424 | 0.0074 | 0.0031 | 0.0615 |
| 4.06 to 4.30 | 0.2756 | 0.0037 | 0.1009 | 0.0763 | 0.0042 | 0.0024 | 0.0880 |
| 4.30 to 4.54 | 0.1494 | 0.0044 | 0.0459 | 0.0482 | 0.0021 | 0.0010 | 0.0477 |
| 4.54 to 4.78 | 0.0447 | 0.0061 | 0.0248 | 0.0061 | 0.0005 | 0.0003 | 0.0070 |
| 4.78 to 5.02 | 0.0328 | 0.0071 | 0.0234 | 0.0002 | 0.0003 | 0.0002 | 0.0017 |
| 5.02 to 5.25 | 0.0185 | 0.0070 | 0.0103 | 0.0001 | 0.0000 | 0.0001 | 0.0010 |
| 5.25 to 5.49 | 0.0097 | 0.0065 | 0.0027 | 0.0000 | 0.0000 | 0.0000 | 0.0004 |
| 5.49 to 5.73 | 0.0137 | 0.0121 | 0.0010 | 0.0000 | 0.0000 | 0.0001 | 0.0006 |
| 5.73 to 5.97 | 0.0099 | 0.0088 | 0.0006 | 0.0000 | 0.0000 | 0.0001 | 0.0004 |
| 5.97 to 6.21 | 0.0087 | 0.0077 | 0.0005 | 0.0001 | 0.0000 | 0.0001 | 0.0003 |
| 6.21 to 6.45 | 0.0160 | 0.0140 | 0.0012 | 0.0001 | 0.0000 | 0.0001 | 0.0006 |
| 6.45 to 6.69 | 0.0115 | 0.0099 | 0.0010 | 0.0001 | 0.0000 | 0.0001 | 0.0004 |
| 6.69 to 6.93 | 0.0132 | 0.0119 | 0.0008 | 0.0001 | 0.0000 | 0.0000 | 0.0004 |
| 6.93 to 7.17 | 0.0222 | 0.0202 | 0.0014 | 0.0001 | 0.0000 | 0.0001 | 0.0004 |

#### Heat capacity and entropy

With x = hν/kT, a mode adds k·x²eˣ/(eˣ − 1)² to the heat capacity, k[x/(eˣ − 1) − ln(1 − e⁻ˣ)] to the entropy, and hν/2 + kT ln(1 − e⁻ˣ) to the free energy. These are averaged over the mesh, and given per atom. The mean square frequency is 9.14 THz², which corresponds to a Debye temperature of (h/k)·√(5⟨ν²⟩/3) = 187 K.

| T (K) | Free energy (meV) | Energy (meV) | Entropy (k) | Cv (k) | Cv (J/(g K)) |
| --- | --- | --- | --- | --- | --- |
| 0 | 16.52 | 16.52 | 0.0000 | 0.0000 | 0.0000 |
| 30 | 15.91 | 17.71 | 0.6940 | 1.1406 | 0.1010 |
| 40 | 15.15 | 18.86 | 1.0765 | 1.5237 | 0.1350 |
| 50 | 14.06 | 20.31 | 1.4505 | 1.8274 | 0.1619 |
| 75 | 10.00 | 24.83 | 2.2941 | 2.3123 | 0.2048 |
| 100 | 4.28 | 30.11 | 2.9975 | 2.5633 | 0.2271 |
| 125 | −2.83 | 35.79 | 3.5858 | 2.7025 | 0.2394 |
| 150 | −11.11 | 41.71 | 4.0865 | 2.7858 | 0.2468 |
| 200 | −30.55 | 53.93 | 4.9018 | 2.8749 | 0.2547 |
| 250 | −53.11 | 66.42 | 5.5485 | 2.9185 | 0.2586 |
| 300 | −78.20 | 79.06 | 6.0830 | 2.9429 | 0.2607 |
| 350 | −105.42 | 91.77 | 6.5378 | 2.9578 | 0.2620 |
| 400 | −134.46 | 104.54 | 6.9335 | 2.9675 | 0.2629 |
| 450 | −165.10 | 117.34 | 7.2834 | 2.9743 | 0.2635 |
| 500 | −197.17 | 130.16 | 7.5970 | 2.9791 | 0.2639 |
| 600 | −265.05 | 155.87 | 8.1408 | 2.9855 | 0.2645 |
| 700 | −337.23 | 181.61 | 8.6013 | 2.9893 | 0.2648 |
| 800 | −413.11 | 207.38 | 9.0007 | 2.9918 | 0.2650 |
| 900 | −492.22 | 233.17 | 9.3532 | 2.9935 | 0.2652 |
| 1000 | −574.21 | 258.97 | 9.6686 | 2.9947 | 0.2653 |

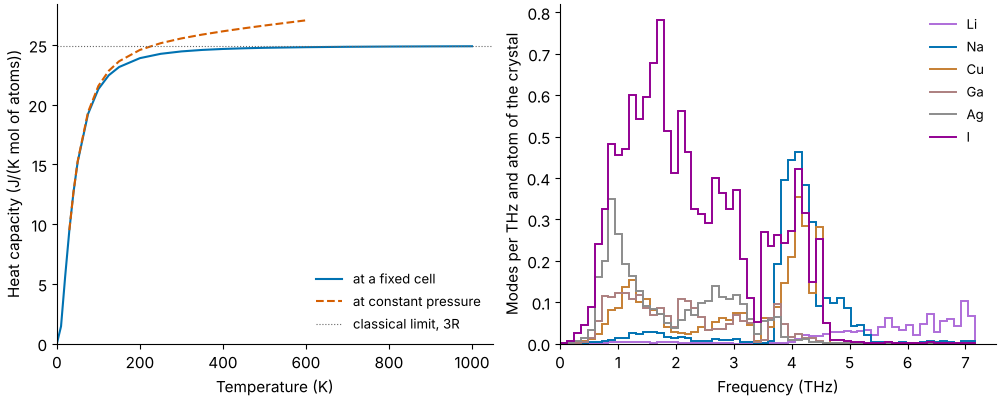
The lattice's heat capacity in S123 (left), and the density of the phonons from which it comes, divided among the elements by their shares of each mode's kinetic energy (right). The curve at constant pressure ends before the strain from warming passes 1.7% in the mean or 3% in one direction.

#### Stiffness

The cell was strained by ±0.6% in each of the six Voigt directions, with shears as engineering strains, and its atoms were relaxed each time. x, y and z are the Cartesian axes in which the conventional cell's unit vectors are a = (−1.000, 0.000, 0.000), b = (0.000, 1.000, 0.000), c = (0.051, 0.000, −0.999). Stresses are in GPa, and positive in tension.

| Strain | xx | yy | zz | yz | xz | xy | Energy (meV/atom) | Largest shift (Å) |
| --- | --- | --- | --- | --- | --- | --- | --- | --- |
| +xx | 0.200 | 0.105 | 0.090 | 0.000 | −0.004 | 0.000 | 0.114 | 0.032 |
| −xx | −0.211 | −0.111 | −0.096 | 0.000 | 0.004 | 0.000 | 0.118 | 0.032 |
| +yy | 0.106 | 0.249 | 0.105 | 0.000 | −0.006 | 0.000 | 0.142 | 0.020 |
| −yy | −0.110 | −0.258 | −0.110 | 0.000 | 0.006 | 0.000 | 0.145 | 0.021 |
| +zz | 0.090 | 0.104 | 0.217 | 0.000 | −0.007 | 0.000 | 0.124 | 0.049 |
| −zz | −0.095 | −0.110 | −0.230 | 0.000 | 0.005 | 0.000 | 0.129 | 0.046 |
| +yz | −0.001 | −0.001 | 0.000 | 0.040 | 0.000 | −0.002 | 0.024 | 0.026 |
| −yz | −0.001 | −0.001 | 0.000 | −0.040 | 0.000 | 0.002 | 0.024 | 0.026 |
| +xz | −0.004 | −0.006 | −0.006 | 0.000 | 0.064 | 0.000 | 0.037 | 0.016 |
| −xz | 0.003 | 0.005 | 0.005 | 0.000 | −0.064 | 0.000 | 0.037 | 0.016 |
| +xy | −0.001 | 0.000 | −0.001 | −0.002 | 0.000 | 0.066 | 0.038 | 0.014 |
| −xy | −0.001 | 0.000 | −0.001 | 0.002 | 0.000 | −0.066 | 0.038 | 0.014 |

Each column of the stiffness is the difference between two such stresses over 0.012. So C₁₁ = (0.200 − (−0.211))/0.012 = 34.3 GPa. Making the matrix symmetric and giving it the relaxed structure's symmetry changes no entry by more than 0.1 GPa.

| C (GPa) | xx | yy | zz | yz | xz | xy |
| --- | --- | --- | --- | --- | --- | --- |
| xx | 34.3 | 18.0 | 15.4 | 0.0 | −0.6 | 0.0 |
| yy | 18.0 | 42.3 | 17.9 | 0.0 | −0.9 | 0.0 |
| zz | 15.4 | 17.9 | 37.2 | 0.0 | −0.9 | 0.0 |
| yz | 0.0 | 0.0 | 0.0 | 6.7 | 0.0 | −0.4 |
| xz | −0.6 | −0.9 | −0.9 | 0.0 | 10.7 | 0.0 |
| xy | 0.0 | 0.0 | 0.0 | −0.4 | 0.0 | 11.0 |

Its least eigenvalue is 6.7 GPa, so it resists every strain. Its inverse is the compliance S, and one over the sum of S's upper left nine entries is the static bulk modulus under even pressure, 23.7 GPa.

#### Grüneisen parameters

The force constants were calculated again in each of the twelve strained cells. A mode with eigenvector e and angular frequency ω then has γᵢ = −⟨e|∂D/∂εᵢ|e⟩/(2ω²) = −∂ln ω/∂εᵢ, where D is the dynamical matrix, and its volume parameter is the mean of γ along x, y and z. The optical modes at Γ are these. Each tensor is given the relaxed structure's symmetry, since a supercell can have less. Modes within 0.005 THz share their mean. No separate long-range electric term is added to the phonons, so the splitting of longitudinal from transverse optical modes is missing at Γ and rough near it.

| Mode | THz | Mostly | γ xx | γ yy | γ zz | γ volume |
| --- | --- | --- | --- | --- | --- | --- |
| 4 | 0.41 | I 64% | 4.98 | 4.47 | 0.86 | 3.43 |
| 5 | 0.48 | I 67% | 2.84 | 1.12 | 0.25 | 1.40 |
| 6 | 0.50 | I 58% | 1.17 | 0.58 | 0.94 | 0.90 |
| 7 | 0.53 | I 62% | 2.10 | 1.05 | 2.94 | 2.03 |
| 8 | 0.74 | I 51% | 1.85 | 0.66 | 0.99 | 1.17 |
| 9 | 0.74 | I 54% | 1.85 | 0.66 | 0.99 | 1.17 |
| 10 | 0.80 | Ag 36% | −0.96 | 1.19 | 2.23 | 0.82 |
| 11 | 0.82 | Ga 70% | 1.19 | 1.83 | 11.67 | 4.90 |
| 12 | 0.83 | Ag 61% | −2.98 | −0.29 | 0.11 | −1.05 |
| 13 | 0.85 | Ag 60% | −4.01 | 1.57 | 2.11 | −0.11 |
| 14 | 0.89 | I 66% | 2.78 | 2.93 | 2.50 | 2.74 |
| 15 | 0.93 | Ag 58% | −0.57 | 0.39 | 0.71 | 0.18 |
| 16 | 0.93 | I 53% | −0.57 | 0.39 | 0.71 | 0.18 |
| 17 | 0.95 | I 41% | −0.83 | −1.63 | −0.67 | −1.04 |
| 18 | 0.97 | I 69% | 0.91 | 1.23 | 0.56 | 0.90 |
| 19 | 0.99 | Ag 48% | −0.73 | 0.59 | 0.12 | −0.01 |
| 20 | 1.00 | I 50% | −0.71 | 0.57 | 0.72 | 0.19 |
| 21 | 1.06 | I 42% | −1.30 | 1.97 | 1.78 | 0.82 |
| 22 | 1.08 | I 57% | 2.96 | 1.41 | 2.31 | 2.23 |
| 23 | 1.09 | I 47% | 0.09 | −0.30 | 0.16 | −0.01 |
| 24 | 1.11 | I 43% | 1.09 | 2.41 | 2.84 | 2.11 |
| 25 | 1.13 | I 45% | −0.33 | 0.15 | −0.23 | −0.14 |
| 26 | 1.15 | I 52% | 0.62 | 1.71 | 2.59 | 1.64 |
| 27 | 1.19 | I 78% | 1.41 | −0.21 | 0.49 | 0.56 |
| 28 | 1.20 | I 39% | 1.16 | 0.90 | 1.90 | 1.32 |
| 29 | 1.21 | I 43% | −0.24 | 0.45 | 1.03 | 0.41 |
| 30 | 1.24 | I 58% | 0.91 | 1.90 | 1.52 | 1.44 |
| 31 | 1.25 | I 58% | −0.30 | 0.87 | 0.83 | 0.47 |
| 32 | 1.26 | I 52% | −0.30 | 0.87 | 0.83 | 0.47 |
| 33 | 1.27 | I 83% | 1.77 | −0.76 | 0.34 | 0.45 |
| 34 | 1.31 | I 75% | 1.36 | 1.41 | 1.91 | 1.56 |
| 35 | 1.32 | I 69% | 1.02 | 1.05 | 1.40 | 1.16 |
| 36 | 1.34 | I 57% | 2.49 | 1.28 | 2.39 | 2.05 |
| 37 | 1.34 | I 66% | 2.49 | 1.28 | 2.39 | 2.05 |
| 38 | 1.35 | I 57% | 2.42 | 2.42 | 3.24 | 2.70 |
| 39 | 1.36 | I 49% | −0.27 | 0.95 | 0.77 | 0.48 |
| 40 | 1.39 | I 45% | 1.16 | 1.39 | 1.71 | 1.42 |
| 41 | 1.40 | I 69% | 1.16 | 1.39 | 1.71 | 1.42 |
| 42 | 1.48 | Ga 56% | 1.98 | 1.89 | 3.18 | 2.35 |
| 43 | 1.50 | I 60% | 1.23 | 2.76 | 2.41 | 2.13 |
| 44 | 1.52 | I 89% | 1.46 | 0.33 | 0.36 | 0.72 |
| 45 | 1.55 | I 81% | 0.88 | 2.70 | 3.57 | 2.38 |
| 46 | 1.56 | I 69% | 0.91 | 1.13 | 0.73 | 0.92 |
| 47 | 1.60 | I 78% | 0.61 | 0.91 | 0.73 | 0.75 |
| 48 | 1.63 | I 74% | 1.69 | 1.59 | 2.49 | 1.92 |
| 49 | 1.63 | I 81% | 1.69 | 1.59 | 2.49 | 1.92 |
| 50 | 1.65 | I 64% | 1.01 | 0.78 | 1.47 | 1.09 |
| 51 | 1.67 | I 77% | 1.60 | 2.02 | 2.28 | 1.97 |
| 52 | 1.68 | I 62% | 1.95 | 0.42 | 1.65 | 1.34 |
| 53 | 1.69 | I 85% | 1.03 | 2.44 | 2.47 | 1.98 |
| 54 | 1.71 | I 71% | 2.02 | 2.39 | 2.90 | 2.44 |
| 55 | 1.73 | I 60% | 0.94 | 1.37 | 2.00 | 1.44 |
| 56 | 1.76 | I 63% | 0.70 | 2.59 | 1.19 | 1.49 |
| 57 | 1.77 | I 82% | 0.68 | 2.52 | 3.38 | 2.19 |
| 58 | 1.83 | I 82% | 1.11 | 0.23 | −0.08 | 0.42 |
| 59 | 1.88 | I 75% | 0.68 | 1.71 | 2.74 | 1.71 |
| 60 | 1.91 | I 87% | 0.27 | 1.93 | 0.15 | 0.78 |
| 61 | 1.96 | I 78% | 0.51 | 1.62 | 2.20 | 1.44 |
| 62 | 2.06 | I 63% | 0.65 | 0.91 | 0.34 | 0.63 |
| 63 | 2.09 | I 90% | 0.26 | 3.29 | 1.22 | 1.59 |
| 64 | 2.11 | I 72% | 2.35 | 2.98 | 3.81 | 3.04 |
| 65 | 2.12 | I 52% | 2.99 | 3.16 | 4.45 | 3.53 |
| 66 | 2.14 | I 69% | 0.13 | 1.86 | 2.34 | 1.45 |
| 67 | 2.21 | I 57% | 1.11 | 2.37 | 2.15 | 1.88 |
| 68 | 2.22 | I 73% | 1.11 | 2.37 | 2.15 | 1.88 |
| 69 | 2.23 | I 50% | 0.37 | 0.87 | 0.21 | 0.48 |
| 70 | 2.38 | I 65% | 0.76 | 1.68 | 0.96 | 1.13 |
| 71 | 2.41 | Ga 40% | 0.35 | 0.40 | −0.99 | −0.08 |
| 72 | 2.43 | I 68% | 2.22 | 2.13 | 1.47 | 1.94 |
| 73 | 2.48 | Ga 38% | 1.44 | 1.96 | 2.90 | 2.10 |
| 74 | 2.52 | I 56% | 0.54 | 2.09 | 1.44 | 1.36 |
| 75 | 2.53 | I 51% | 1.93 | 2.43 | 3.90 | 2.75 |
| 76 | 2.64 | I 72% | 0.37 | 1.71 | 2.11 | 1.40 |
| 77 | 2.67 | I 66% | 0.88 | 2.01 | 1.57 | 1.49 |
| 78 | 2.68 | I 69% | 1.23 | 2.46 | 2.33 | 2.01 |
| 79 | 2.69 | I 73% | 1.33 | 2.62 | 2.35 | 2.10 |
| 80 | 2.72 | I 63% | 0.51 | 1.42 | 1.36 | 1.10 |
| 81 | 2.77 | I 73% | 0.56 | 2.99 | 2.28 | 1.94 |
| 82 | 2.83 | I 59% | 0.19 | 2.78 | 2.03 | 1.67 |
| 83 | 2.85 | I 76% | 0.91 | 2.17 | 1.68 | 1.59 |
| 84 | 2.86 | I 59% | 0.91 | 2.17 | 1.68 | 1.59 |
| 85 | 2.86 | I 62% | 0.91 | 2.17 | 1.68 | 1.59 |
| 86 | 2.89 | I 72% | 0.74 | 1.76 | 1.60 | 1.37 |
| 87 | 2.98 | I 68% | 0.25 | 2.94 | 2.62 | 1.94 |
| 88 | 3.00 | I 67% | 1.56 | 1.93 | 3.18 | 2.22 |
| 89 | 3.04 | Ga 54% | 2.12 | 2.26 | 2.52 | 2.30 |
| 90 | 3.15 | I 55% | 1.62 | 1.19 | 1.67 | 1.49 |
| 91 | 3.15 | I 47% | 1.62 | 1.19 | 1.67 | 1.49 |
| 92 | 3.19 | I 50% | 1.28 | 2.11 | 2.12 | 1.84 |
| 93 | 3.21 | I 46% | 1.99 | 2.03 | 1.00 | 1.67 |
| 94 | 3.23 | Cu 60% | 1.94 | 1.78 | 1.23 | 1.65 |
| 95 | 3.39 | I 36% | 1.06 | 1.76 | 1.37 | 1.40 |
| 96 | 3.49 | Cu 52% | 2.62 | 2.79 | 1.67 | 2.36 |
| 97 | 3.52 | I 83% | 1.19 | 1.53 | 1.08 | 1.27 |
| 98 | 3.58 | I 85% | 2.33 | 1.35 | 1.74 | 1.81 |
| 99 | 3.58 | Ga 56% | 2.33 | 1.35 | 1.74 | 1.81 |
| 100 | 3.64 | I 76% | 1.92 | 1.81 | 1.44 | 1.73 |
| 101 | 3.66 | I 56% | 1.66 | 2.24 | 1.27 | 1.72 |
| 102 | 3.69 | Na 91% | 0.73 | 3.17 | 5.59 | 3.16 |
| 103 | 3.78 | I 72% | 1.50 | 1.92 | 1.28 | 1.56 |
| 104 | 3.79 | Ga 51% | 2.74 | 1.73 | 2.01 | 2.16 |
| 105 | 3.80 | Na 92% | 0.86 | 2.16 | 2.61 | 1.88 |
| 106 | 3.80 | I 50% | 0.86 | 2.16 | 2.61 | 1.88 |
| 107 | 3.91 | I 48% | 2.65 | 2.19 | 2.56 | 2.47 |
| 108 | 3.94 | Na 67% | 3.43 | 1.56 | 1.73 | 2.24 |
| 109 | 3.94 | Cu 37% | 3.43 | 1.56 | 1.73 | 2.24 |
| 110 | 3.95 | Na 83% | 3.43 | 1.56 | 1.73 | 2.24 |
| 111 | 3.97 | I 49% | 1.98 | 2.18 | 2.21 | 2.12 |
| 112 | 3.99 | Cu 50% | 1.07 | 2.26 | 1.64 | 1.66 |
| 113 | 4.03 | Na 84% | 3.02 | 2.17 | 1.93 | 2.37 |
| 114 | 4.06 | Na 74% | 6.35 | 0.38 | 0.20 | 2.31 |
| 115 | 4.06 | Na 82% | 6.35 | 0.38 | 0.20 | 2.31 |
| 116 | 4.07 | Cu 48% | 2.01 | 2.39 | 1.56 | 1.98 |
| 117 | 4.07 | I 50% | 2.01 | 2.39 | 1.56 | 1.98 |
| 118 | 4.08 | Cu 45% | 1.51 | 1.83 | 1.56 | 1.63 |
| 119 | 4.09 | Na 77% | 1.53 | 3.21 | 3.69 | 2.81 |
| 120 | 4.13 | Na 83% | 7.33 | −0.16 | −0.39 | 2.26 |
| 121 | 4.14 | Cu 45% | 1.92 | 1.30 | 1.21 | 1.48 |
| 122 | 4.14 | Na 78% | 6.09 | 0.41 | 0.40 | 2.30 |
| 123 | 4.15 | Cu 54% | 2.20 | 2.53 | 2.10 | 2.28 |
| 124 | 4.22 | Na 84% | 0.55 | 3.65 | 3.64 | 2.61 |
| 125 | 4.26 | I 35% | 2.56 | 2.05 | 1.62 | 2.07 |
| 126 | 4.27 | Na 68% | 5.59 | 0.80 | 0.55 | 2.31 |
| 127 | 4.28 | I 48% | 2.04 | 2.53 | 1.95 | 2.17 |
| 128 | 4.32 | I 43% | 1.36 | 3.10 | 2.17 | 2.21 |
| 129 | 4.33 | Na 58% | 0.36 | 3.13 | 3.14 | 2.21 |
| 130 | 4.34 | Na 69% | 0.66 | 3.04 | 2.75 | 2.15 |
| 131 | 4.37 | Na 66% | 0.79 | 2.81 | 3.05 | 2.21 |
| 132 | 4.42 | Li 89% | −3.73 | 3.14 | 2.09 | 0.50 |
| 133 | 4.47 | Cu 38% | 0.84 | 2.30 | 1.94 | 1.70 |
| 134 | 4.50 | Cu 50% | 0.99 | 1.85 | 1.32 | 1.38 |
| 135 | 4.52 | Cu 54% | 1.43 | 2.39 | 1.74 | 1.85 |
| 136 | 4.57 | Cu 48% | 0.94 | 2.04 | 1.65 | 1.54 |
| 137 | 4.67 | Na 85% | −0.24 | 2.74 | 2.54 | 1.68 |
| 138 | 4.69 | Li 51% | −3.42 | 2.27 | 1.71 | 0.19 |
| 139 | 4.94 | Na 68% | −1.32 | 2.45 | 1.93 | 1.02 |
| 140 | 5.21 | Na 73% | −0.41 | 2.97 | 2.26 | 1.61 |
| 141 | 5.21 | Li 84% | −0.41 | 2.97 | 2.26 | 1.61 |
| 142 | 5.65 | Li 96% | 1.35 | 3.85 | 3.09 | 2.76 |
| 143 | 6.97 | Li 95% | 0.74 | 2.91 | 2.13 | 1.93 |
| 144 | 7.16 | Li 91% | 0.49 | 2.81 | 1.69 | 1.66 |

Over the whole mesh, with the branches numbered by frequency at each wave vector:

| Branch | Range (THz) | Mean γ | Its standard deviation | Heat capacity at 300 K (k) | Mostly |
| --- | --- | --- | --- | --- | --- |
| 1 | 0.11 to 0.64 | 1.73 | 1.28 | 0.999 | I 54% |
| 2 | 0.14 to 0.68 | 1.18 | 1.12 | 0.999 | I 53% |
| 3 | 0.26 to 0.77 | 0.94 | 0.79 | 0.999 | I 53% |
| 4 | 0.34 to 0.82 | 0.97 | 0.62 | 0.999 | I 53% |
| 5 | 0.42 to 0.84 | 1.02 | 0.70 | 0.999 | I 50% |
| 6 | 0.52 to 0.86 | 1.02 | 0.82 | 0.999 | I 49% |
| 7 | 0.56 to 0.88 | 1.10 | 0.80 | 0.999 | I 48% |
| 8 | 0.70 to 0.90 | 1.04 | 0.87 | 0.999 | I 47% |
| 9 | 0.72 to 0.91 | 0.97 | 0.74 | 0.999 | I 47% |
| 10 | 0.77 to 0.92 | 0.78 | 0.79 | 0.998 | I 46% |
| 11 | 0.80 to 0.94 | 0.85 | 0.66 | 0.998 | I 45% |
| 12 | 0.82 to 0.97 | 0.64 | 0.63 | 0.998 | I 48% |
| 13 | 0.83 to 0.98 | 0.79 | 0.48 | 0.998 | I 46% |
| 14 | 0.86 to 1.00 | 0.88 | 0.65 | 0.998 | I 48% |
| 15 | 0.91 to 1.02 | 0.95 | 0.61 | 0.998 | I 47% |
| 16 | 0.93 to 1.04 | 0.79 | 0.71 | 0.998 | I 45% |
| 17 | 0.95 to 1.08 | 0.78 | 0.73 | 0.998 | I 47% |
| 18 | 0.95 to 1.09 | 0.90 | 0.40 | 0.998 | I 48% |
| 19 | 0.97 to 1.10 | 0.99 | 0.48 | 0.998 | I 48% |
| 20 | 0.99 to 1.13 | 0.96 | 0.38 | 0.998 | I 50% |
| 21 | 1.03 to 1.16 | 0.96 | 0.39 | 0.997 | I 50% |
| 22 | 1.07 to 1.18 | 0.99 | 0.40 | 0.997 | I 50% |
| 23 | 1.09 to 1.21 | 0.93 | 0.46 | 0.997 | I 49% |
| 24 | 1.10 to 1.23 | 1.09 | 0.39 | 0.997 | I 52% |
| 25 | 1.11 to 1.25 | 0.97 | 0.45 | 0.997 | I 53% |
| 26 | 1.13 to 1.26 | 1.03 | 0.40 | 0.997 | I 56% |
| 27 | 1.14 to 1.27 | 1.03 | 0.43 | 0.997 | I 56% |
| 28 | 1.19 to 1.29 | 0.98 | 0.29 | 0.997 | I 55% |
| 29 | 1.22 to 1.31 | 0.95 | 0.35 | 0.997 | I 55% |
| 30 | 1.24 to 1.33 | 1.12 | 0.47 | 0.996 | I 57% |
| 31 | 1.25 to 1.42 | 1.24 | 0.40 | 0.996 | I 58% |
| 32 | 1.25 to 1.44 | 1.26 | 0.39 | 0.996 | I 58% |
| 33 | 1.28 to 1.46 | 1.43 | 0.58 | 0.996 | I 61% |
| 34 | 1.31 to 1.48 | 1.63 | 0.55 | 0.996 | I 62% |
| 35 | 1.32 to 1.50 | 1.58 | 0.39 | 0.996 | I 61% |
| 36 | 1.34 to 1.51 | 1.62 | 0.38 | 0.996 | I 62% |
| 37 | 1.35 to 1.52 | 1.40 | 0.26 | 0.996 | I 64% |
| 38 | 1.36 to 1.55 | 1.52 | 0.28 | 0.995 | I 64% |
| 39 | 1.37 to 1.56 | 1.45 | 0.41 | 0.995 | I 64% |
| 40 | 1.39 to 1.58 | 1.46 | 0.29 | 0.995 | I 65% |
| 41 | 1.40 to 1.60 | 1.59 | 0.29 | 0.995 | I 67% |
| 42 | 1.44 to 1.61 | 1.64 | 0.33 | 0.995 | I 66% |
| 43 | 1.48 to 1.63 | 1.52 | 0.28 | 0.995 | I 70% |
| 44 | 1.51 to 1.65 | 1.61 | 0.36 | 0.995 | I 74% |
| 45 | 1.53 to 1.67 | 1.56 | 0.36 | 0.994 | I 72% |
| 46 | 1.56 to 1.69 | 1.67 | 0.42 | 0.994 | I 74% |
| 47 | 1.61 to 1.72 | 1.52 | 0.40 | 0.994 | I 75% |
| 48 | 1.63 to 1.75 | 1.54 | 0.38 | 0.994 | I 74% |
| 49 | 1.64 to 1.78 | 1.72 | 0.35 | 0.994 | I 76% |
| 50 | 1.66 to 1.79 | 1.60 | 0.21 | 0.994 | I 77% |
| 51 | 1.67 to 1.82 | 1.57 | 0.27 | 0.994 | I 76% |
| 52 | 1.68 to 1.83 | 1.59 | 0.28 | 0.993 | I 75% |
| 53 | 1.70 to 1.89 | 1.66 | 0.27 | 0.993 | I 74% |
| 54 | 1.71 to 1.90 | 1.80 | 0.26 | 0.993 | I 75% |
| 55 | 1.73 to 1.92 | 1.76 | 0.29 | 0.993 | I 71% |
| 56 | 1.77 to 1.95 | 1.70 | 0.38 | 0.993 | I 69% |
| 57 | 1.78 to 2.03 | 1.80 | 0.25 | 0.992 | I 76% |
| 58 | 1.83 to 2.06 | 1.54 | 0.43 | 0.992 | I 78% |
| 59 | 1.86 to 2.09 | 1.66 | 0.27 | 0.992 | I 78% |
| 60 | 1.89 to 2.11 | 1.74 | 0.34 | 0.992 | I 77% |
| 61 | 1.91 to 2.15 | 1.67 | 0.31 | 0.991 | I 77% |
| 62 | 2.01 to 2.18 | 1.83 | 0.27 | 0.991 | I 77% |
| 63 | 2.05 to 2.20 | 1.83 | 0.42 | 0.991 | I 73% |
| 64 | 2.07 to 2.21 | 1.93 | 0.38 | 0.990 | I 74% |
| 65 | 2.09 to 2.23 | 2.04 | 0.45 | 0.990 | I 65% |
| 66 | 2.10 to 2.26 | 1.93 | 0.30 | 0.990 | I 67% |
| 67 | 2.14 to 2.28 | 1.66 | 0.30 | 0.990 | I 71% |
| 68 | 2.17 to 2.29 | 1.81 | 0.39 | 0.989 | I 64% |
| 69 | 2.22 to 2.35 | 1.77 | 0.34 | 0.989 | I 64% |
| 70 | 2.24 to 2.40 | 1.52 | 0.52 | 0.989 | I 62% |
| 71 | 2.32 to 2.42 | 1.62 | 0.51 | 0.988 | I 60% |
| 72 | 2.37 to 2.45 | 1.71 | 0.41 | 0.988 | I 61% |
| 73 | 2.41 to 2.49 | 1.81 | 0.41 | 0.987 | I 59% |
| 74 | 2.45 to 2.53 | 1.80 | 0.33 | 0.987 | I 62% |
| 75 | 2.47 to 2.57 | 1.90 | 0.35 | 0.987 | I 60% |
| 76 | 2.51 to 2.66 | 1.71 | 0.29 | 0.986 | I 65% |
| 77 | 2.53 to 2.68 | 1.63 | 0.30 | 0.986 | I 65% |
| 78 | 2.59 to 2.70 | 1.84 | 0.35 | 0.985 | I 64% |
| 79 | 2.62 to 2.71 | 1.69 | 0.32 | 0.985 | I 60% |
| 80 | 2.66 to 2.76 | 1.82 | 0.32 | 0.984 | I 64% |
| 81 | 2.70 to 2.81 | 1.69 | 0.15 | 0.984 | I 62% |
| 82 | 2.74 to 2.83 | 1.78 | 0.18 | 0.984 | I 63% |
| 83 | 2.78 to 2.87 | 1.75 | 0.21 | 0.983 | I 63% |
| 84 | 2.81 to 2.94 | 1.66 | 0.28 | 0.983 | I 60% |
| 85 | 2.83 to 2.96 | 1.65 | 0.26 | 0.982 | I 59% |
| 86 | 2.88 to 2.99 | 1.82 | 0.29 | 0.982 | I 61% |
| 87 | 2.89 to 3.04 | 1.67 | 0.21 | 0.981 | I 60% |
| 88 | 2.93 to 3.05 | 1.61 | 0.25 | 0.981 | I 61% |
| 89 | 2.95 to 3.11 | 1.55 | 0.33 | 0.980 | I 54% |
| 90 | 2.98 to 3.15 | 1.60 | 0.25 | 0.980 | I 55% |
| 91 | 3.06 to 3.17 | 1.48 | 0.18 | 0.980 | I 57% |
| 92 | 3.07 to 3.19 | 1.51 | 0.16 | 0.979 | I 51% |
| 93 | 3.13 to 3.26 | 1.50 | 0.15 | 0.978 | I 42% |
| 94 | 3.16 to 3.29 | 1.56 | 0.21 | 0.978 | I 36% |
| 95 | 3.26 to 3.45 | 1.37 | 0.13 | 0.976 | I 54% |
| 96 | 3.45 to 3.53 | 1.71 | 0.35 | 0.974 | I 64% |
| 97 | 3.50 to 3.59 | 1.49 | 0.11 | 0.974 | I 73% |
| 98 | 3.55 to 3.65 | 1.51 | 0.20 | 0.973 | I 67% |
| 99 | 3.59 to 3.72 | 1.59 | 0.28 | 0.972 | I 60% |
| 100 | 3.64 to 3.74 | 2.00 | 0.48 | 0.971 | I 45% |
| 101 | 3.66 to 3.80 | 2.07 | 0.36 | 0.971 | I 36% |
| 102 | 3.70 to 3.81 | 2.27 | 0.39 | 0.970 | Na 32% |
| 103 | 3.74 to 3.85 | 1.95 | 0.28 | 0.970 | I 40% |
| 104 | 3.77 to 3.87 | 2.03 | 0.26 | 0.969 | Na 40% |
| 105 | 3.80 to 3.91 | 1.99 | 0.34 | 0.969 | I 38% |
| 106 | 3.80 to 3.92 | 2.12 | 0.20 | 0.969 | Na 48% |
| 107 | 3.85 to 3.96 | 2.17 | 0.21 | 0.968 | Na 40% |
| 108 | 3.87 to 3.98 | 2.19 | 0.26 | 0.968 | Na 46% |
| 109 | 3.89 to 4.00 | 2.39 | 0.17 | 0.968 | Na 68% |
| 110 | 3.91 to 4.02 | 2.30 | 0.20 | 0.967 | Na 47% |
| 111 | 3.92 to 4.03 | 2.22 | 0.21 | 0.967 | Na 47% |
| 112 | 3.96 to 4.04 | 2.14 | 0.25 | 0.967 | I 35% |
| 113 | 3.97 to 4.06 | 2.17 | 0.24 | 0.966 | Na 51% |
| 114 | 3.99 to 4.09 | 2.01 | 0.24 | 0.966 | I 35% |
| 115 | 4.05 to 4.10 | 2.11 | 0.25 | 0.965 | Na 46% |
| 116 | 4.06 to 4.11 | 1.98 | 0.18 | 0.965 | I 37% |
| 117 | 4.07 to 4.13 | 2.08 | 0.19 | 0.965 | Na 44% |
| 118 | 4.08 to 4.15 | 2.08 | 0.20 | 0.965 | Na 39% |
| 119 | 4.09 to 4.15 | 2.09 | 0.19 | 0.965 | I 38% |
| 120 | 4.12 to 4.17 | 2.19 | 0.15 | 0.964 | Na 40% |
| 121 | 4.13 to 4.19 | 2.14 | 0.20 | 0.964 | Na 43% |
| 122 | 4.14 to 4.21 | 2.14 | 0.19 | 0.964 | Na 42% |
| 123 | 4.16 to 4.24 | 2.07 | 0.20 | 0.963 | I 35% |
| 124 | 4.20 to 4.26 | 2.19 | 0.18 | 0.963 | I 35% |
| 125 | 4.22 to 4.27 | 2.22 | 0.15 | 0.962 | Na 43% |
| 126 | 4.23 to 4.29 | 2.20 | 0.17 | 0.962 | Na 44% |
| 127 | 4.26 to 4.31 | 2.15 | 0.18 | 0.962 | Na 37% |
| 128 | 4.28 to 4.32 | 2.17 | 0.15 | 0.961 | Na 53% |
| 129 | 4.31 to 4.37 | 2.09 | 0.22 | 0.961 | Na 47% |
| 130 | 4.32 to 4.42 | 2.01 | 0.29 | 0.960 | Na 46% |
| 131 | 4.33 to 4.47 | 1.80 | 0.30 | 0.960 | Na 36% |
| 132 | 4.35 to 4.52 | 1.46 | 0.28 | 0.959 | Cu 40% |
| 133 | 4.44 to 4.53 | 1.62 | 0.24 | 0.958 | Cu 42% |
| 134 | 4.45 to 4.56 | 1.74 | 0.21 | 0.958 | Cu 46% |
| 135 | 4.50 to 4.68 | 1.80 | 0.24 | 0.957 | Na 36% |
| 136 | 4.52 to 4.89 | 1.66 | 0.25 | 0.955 | Na 57% |
| 137 | 4.57 to 4.96 | 1.54 | 0.26 | 0.952 | Na 78% |
| 138 | 4.64 to 5.18 | 1.78 | 0.59 | 0.950 | Na 64% |
| 139 | 4.68 to 5.66 | 1.46 | 0.66 | 0.945 | Na 49% |
| 140 | 4.74 to 6.11 | 1.21 | 0.92 | 0.937 | Li 78% |
| 141 | 5.23 to 6.49 | 0.79 | 0.87 | 0.929 | Li 89% |
| 142 | 5.71 to 6.65 | 1.27 | 0.77 | 0.920 | Li 86% |
| 143 | 6.60 to 7.10 | 1.45 | 0.44 | 0.907 | Li 89% |
| 144 | 6.77 to 7.16 | 1.84 | 0.11 | 0.902 | Li 92% |

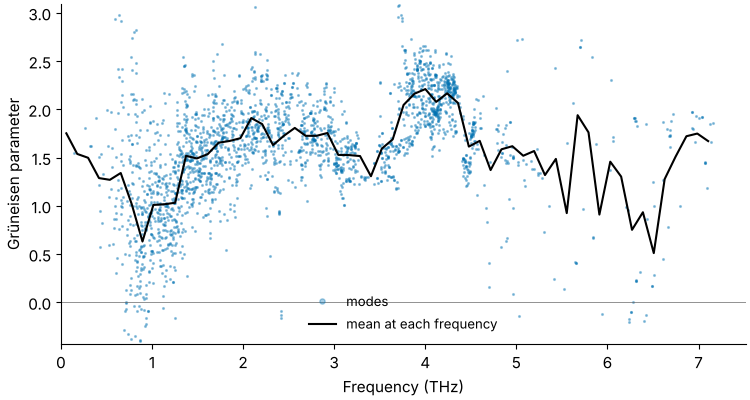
The volume Grüneisen parameters of 2,500 modes of S123 picked at random from the mesh, of which 24 lie outside the plot. A positive one softens as the crystal swells. Modes with a negative one hold 1.4% of the heat capacity at 300 K.

#### Expansion to first order

Warming at a fixed cell builds up a thermal pressure, positive in compression, whose slope with temperature is Σ c·γᵢ/V over the modes, where c is a mode's heat capacity. Letting the cell yield turns that into α = S·Σ c·γ/V. At 300 K, Cv = 2.9429 k per atom and V = 29.900 Å³ per atom, so Cv/V = 1.3589 MPa/K.

| Direction | γ, weighted by heat capacity | Thermal pressure's slope (MPa/K) | α (10⁻⁶/K) |
| --- | --- | --- | --- |
| xx | 1.313 | 1.785 | 17.12 |
| yy | 1.736 | 2.359 | 30.92 |
| zz | 1.735 | 2.357 | 41.18 |
| yz | 0.000 | 0.000 | 0.00 |
| xz | −0.112 | −0.152 | −6.85 |
| xy | 0.000 | 0.000 | 0.00 |

The first three add up to a volume coefficient of 89.2×10⁻⁶/K, and the shears are engineering strains. The tensor's principal values are 16.6, 30.9, 41.7×10⁻⁶/K. Zero-point motion alone swells the static cell by 0.63% in volume. The heat capacity at constant pressure adds T·V·α·C·α, which is 0.1310 k per atom at 300 K.

| T (K) | γ = αBV/Cv | α along a (10⁻⁶/K) | along b | along c | α volume | Volume over the static one (%) | Cp (J/(K mol of atoms)) |
| --- | --- | --- | --- | --- | --- | --- | --- |
| 30 | 1.316 | 2.97 | 8.88 | 17.74 | 29.26 | 0.662 | 9.496 |
| 40 | 1.396 | 5.96 | 13.02 | 22.82 | 41.46 | 0.697 | 12.701 |
| 50 | 1.446 | 8.55 | 16.50 | 26.80 | 51.52 | 0.744 | 15.256 |
| 75 | 1.506 | 12.66 | 22.41 | 33.13 | 67.89 | 0.896 | 19.384 |
| 100 | 1.529 | 14.60 | 25.68 | 36.43 | 76.40 | 1.077 | 21.579 |
| 125 | 1.540 | 15.59 | 27.55 | 38.27 | 81.11 | 1.274 | 22.845 |
| 150 | 1.545 | 16.15 | 28.70 | 39.37 | 83.93 | 1.481 | 23.645 |
| 200 | 1.551 | 16.71 | 29.95 | 40.56 | 86.93 | 1.909 | 24.593 |
| 250 | 1.554 | 16.97 | 30.57 | 41.14 | 88.39 | 2.348 | 25.157 |
| 300 | 1.555 | 17.12 | 30.92 | 41.46 | 89.21 | 2.792 | 25.557 |
| 350 | 1.556 | 17.20 | 31.13 | 41.66 | 89.71 | 3.239 | 25.877 |
| 400 | 1.556 | 17.26 | 31.27 | 41.79 | 90.04 | 3.689 | 26.153 |
| 450 | 1.557 | 17.30 | 31.37 | 41.88 | 90.26 | 4.140 | 26.402 |
| 500 | 1.557 | 17.32 | 31.44 | 41.95 | 90.43 | 4.591 | 26.635 |
| 600 | 1.557 | 17.36 | 31.53 | 42.03 | 90.64 | 5.497 | 27.071 |

Under 30 K the mesh is too coarse for the few modes that count. By 700 K the strain from warming has passed 1.7% in the mean or 3% in one direction, and a theory of first order gives no value.

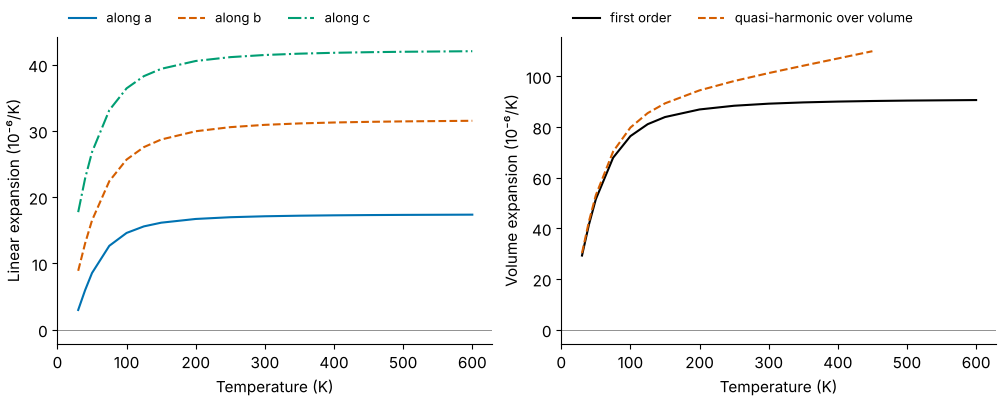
The coefficients of thermal expansion of S123, along the conventional cell's axes to first order (left) and of its volume (right). The first-order curves end before the strain from warming passes 1.7% in the mean or 3% in one direction. The quasi-harmonic curve ends where its least free energy leaves the volumes in the fit, or at 1,000 K.

#### The quasi-harmonic approximation over volume

At each of these volumes the cell's shape and the atoms were relaxed in the static potential, and the phonons were calculated again. Energies are in meV per atom, the static one being measured from the static minimum.

| Change (%) | Volume (Å³/atom) | Static energy | Static pressure (GPa) | Lowest mode (THz) | Mean (THz) | Phonons' free energy at 0 K | 300 K | 600 K | 900 K | In the fit |
| --- | --- | --- | --- | --- | --- | --- | --- | --- | --- | --- |
| −3.5 | 28.854 | 2.98 | 0.957 | 0.12 | 2.829 | 17.55 | −73.81 | −256.42 | −479.32 | yes |
| −2.0 | 29.302 | 0.93 | 0.515 | 0.11 | 2.756 | 17.09 | −75.70 | −260.12 | −484.85 | yes |
| −1.0 | 29.601 | 0.23 | 0.247 | 0.11 | 2.708 | 16.80 | −76.93 | −262.55 | −488.49 | yes |
| 0.0 | 29.900 | 0.00 | 0.000 | 0.11 | 2.663 | 16.52 | −78.20 | −265.04 | −492.22 | yes |
| 1.0 | 30.199 | 0.21 | −0.227 | 0.11 | 2.618 | 16.24 | −79.43 | −267.46 | −495.83 | yes |
| 2.0 | 30.498 | 0.84 | −0.436 | 0.10 | 2.577 | 15.98 | −80.60 | −269.78 | −499.30 | yes |
| 3.5 | 30.947 | 2.46 | −0.721 | 0.10 | 2.515 | 15.60 | −82.43 | −273.38 | −504.70 | yes |
| 5.0 | 31.395 | 4.82 | −0.957 | 0.09 | 2.462 | 15.27 | −84.06 | −276.60 | −509.51 | yes |
| 7.0 | 31.993 | 8.35 | −1.039 | 0.10 | 2.428 | 15.06 | −85.21 | −278.87 | −512.90 | no |
| 9.5 | 32.741 | 13.29 | −1.182 | 0.09 | 2.431 | 15.08 | −86.15 | −280.80 | −515.80 | no |

Modes that are imaginary or under 0.1 THz are left out of the sums, and take their entropy with them. So the fit uses the longest run of volumes round the static one in which a real lowest mode keeps a third of its frequency, the share that is left out changes by under 0.05%, the cell relaxed, and the results lie on smooth curves.

The static energy is fitted by a third-order Birch–Murnaghan curve, which gives the calculated pressures within 0.01 GPa, and the phonons' free energy by a parabola, which misses it at 300 K by at most 0.055 meV per atom. Their sum F is least at the equilibrium volume. There B = V·∂²F/∂V², α = (∂s/∂V)/B with s the entropy, and Cp = Cv + T·V·B·α².

| T (K) | Volume (Å³/atom) | B (GPa) | α volume (10⁻⁶/K) | The same to first order | Cp (J/(K mol of atoms)) |
| --- | --- | --- | --- | --- | --- |
| 0 | 30.0878 | 23.2 | 0.0 | 0.0 | 0.000 |
| 50 | 30.1233 | 22.9 | 53.1 | 51.5 | 15.393 |
| 75 | 30.1704 | 22.7 | 70.3 | 67.9 | 19.509 |
| 100 | 30.2275 | 22.4 | 79.8 | 76.4 | 21.684 |
| 125 | 30.2904 | 22.1 | 85.5 | 81.1 | 22.933 |
| 150 | 30.3565 | 21.7 | 89.3 | 83.9 | 23.721 |
| 200 | 30.4969 | 21.1 | 94.5 | 86.9 | 24.660 |
| 250 | 30.6437 | 20.5 | 98.1 | 88.4 | 25.229 |
| 300 | 30.7975 | 19.9 | 101.3 | 89.2 | 25.647 |
| 350 | 30.9557 | 19.3 | 104.2 | 89.7 | 25.994 |
| 400 | 31.1196 | 18.7 | 107.1 | 90.0 | 26.309 |
| 450 | 31.2893 | 18.1 | 109.9 | 90.3 | 26.607 |

By 500 K the least free energy has left the volumes in the fit, and no value is given.

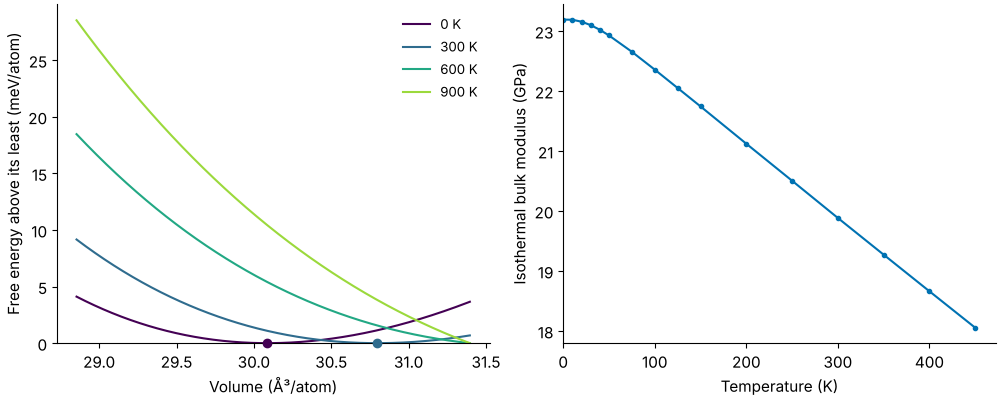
The fitted quasi-harmonic free energy of S123 against volume, each curve measured from its own lowest value, with a dot on each minimum that lies inside the range (left). The bulk modulus is the curvature at the minimum (right).

#### Error bars

The first-order calculation was repeated with a supercell of 720 atoms, a mesh of 10×6×2 and strains of ±1.0%. Its lowest mode is 0.15 THz. At 300 K the two runs give the following.

| Run | α along a (10⁻⁶/K) | along b | along c | α volume | γ = αBV/Cv | Static B (GPa) | Cp (J/(K mol of atoms)) | Entropy (J/(K mol of atoms)) |
| --- | --- | --- | --- | --- | --- | --- | --- | --- |
| Main | 17.12 | 30.92 | 41.46 | 89.21 | 1.55 | 23.69 | 25.56 | 50.58 |
| Repeated | 14.97 | 32.36 | 41.61 | 88.65 | 1.55 | 23.71 | 25.56 | 50.58 |

The fit over volume was repeated without an outer volume.

| Fit | B (GPa) | α volume (10⁻⁶/K) |
| --- | --- | --- |
| All volumes | 19.88 | 101.29 |
| Without the smallest | 20.14 | 99.59 |
| Without the largest | 19.54 | 105.66 |

The potential was tested against r²SCAN+rVV10 in a cell of 48 atoms of S123, at rest and with every atom moved at random by about 0.06 Å along each axis, one way and then the opposite way. The part of the forces that changes sign is harmonic, and the part that keeps its sign is anharmonic.

| Part | DFT's rms force (eV/Å) | The potential's over DFT's, by least squares | Rms miss |
| --- | --- | --- | --- |
| Harmonic | 0.2142 | 1.01 | 7% |
| Anharmonic | 0.0519 | 1.03 | 7% |

Scaling each set of constants to match DFT gives a further row. The expansion goes as the cubic constants over the square of the harmonic ones, γ as their plain ratio, B as the harmonic ones, and the entropy as −1.5R times their logarithm.

| Value | Source | Arithmetic | Change |
| --- | --- | --- | --- |
| Volume expansion, first order (10⁻⁶/K) | supercell, mesh and strain | 88.65 − 89.21 | −0.56 |
| Volume expansion, first order (10⁻⁶/K) | the two theories | 101.29 − 89.21 | 12.08 |
| Volume expansion, first order (10⁻⁶/K) | the overall force ratio to DFT | 89.21 × (1.01²/1.03 − 1) | −0.86 |
| Volume expansion, quasi-harmonic over volume (10⁻⁶/K) | the two theories | 89.21 − 101.29 | −12.08 |
| Volume expansion, quasi-harmonic over volume (10⁻⁶/K) | the fit's range | 105.66 − 101.29 | 4.37 |
| Volume expansion, quasi-harmonic over volume (10⁻⁶/K) | the overall force ratio to DFT | 101.29 × (1.01²/1.03 − 1) | −0.97 |
| Grüneisen parameter, αBV/Cv | supercell, mesh and strain | 1.55 − 1.55 | 0.00 |
| Grüneisen parameter, αBV/Cv | the two theories | 12.08 × 0.0174, which is BV/Cv in 10⁶ K | 0.21 |
| Grüneisen parameter, αBV/Cv | the overall force ratio to DFT | 1.55 × (1.01/1.03 − 1) | −0.03 |
| Cp (J/(K mol of atoms)) | supercell, mesh and strain | 25.56 − 25.56 | 0.00 |
| Cp (J/(K mol of atoms)) | the expansion's bar | 2 × 12.12/89.21 × 1.09, which is Cp − Cv | 0.30 |
| Vibrational entropy (J/(K mol of atoms)) | supercell, mesh and strain | 50.58 − 50.58 | 0.00 |
| Vibrational entropy (J/(K mol of atoms)) | the overall force ratio to DFT | 1.5R × ln 1.01 | 0.12 |
| Static bulk modulus (GPa) | supercell, mesh and strain | 23.71 − 23.69 | 0.02 |
| Static bulk modulus (GPa) | the overall force ratio to DFT | 23.69 × (1/1.01 − 1) | −0.23 |
| Bulk modulus, quasi-harmonic over volume (GPa) | the fit's range | 19.54 − 19.88 | −0.34 |
| Bulk modulus, quasi-harmonic over volume (GPa) | the overall force ratio to DFT | 19.88 × (1/1.01 − 1) | −0.20 |

A value's bar is the root of the sum of the squares of its changes, and at least one in the last place that is printed.

### The polymorph's values

| At 300 K | Value | Error bar | The bar covers |
| --- | --- | --- | --- |
| Volume expansion, first order (10⁻⁶/K) | 89.2 | ±12.1 | supercell, mesh and strain; the two theories; the overall force ratio to DFT |
| Volume expansion, quasi-harmonic over volume (10⁻⁶/K) | 101.3 | ±12.9 | the two theories; the fit's range; the overall force ratio to DFT |
| Grüneisen parameter, αBV/Cv | 1.55 | ±0.21 | supercell, mesh and strain; the two theories; the overall force ratio to DFT |
| Cp (J/(K mol of atoms)) | 25.56 | ±0.30 | supercell, mesh and strain; the expansion's bar |
| Vibrational entropy (J/(K mol of atoms)) | 50.58 | ±0.12 | supercell, mesh and strain; the overall force ratio to DFT |
| Static bulk modulus (GPa) | 23.7 | ±0.2 | supercell, mesh and strain; the overall force ratio to DFT |
| Bulk modulus, quasi-harmonic over volume (GPa) | 19.9 | ±0.4 | the fit's range; the overall force ratio to DFT |
| Cp (J/(g K)) | 0.272 | ±0.003 | supercell, mesh and strain; the expansion's bar |
| Debye temperature of the hot limit, from the mean square frequency (K) | 187 | not calculated | nothing |

The linear expansion of S123 at 300 K, to first order and in 10⁻⁶/K, is:

| Run | Along a | Along b | Along c | Least principal value | Middle | Greatest |
| --- | --- | --- | --- | --- | --- | --- |
| Main | 17.1 | 30.9 | 41.5 | 16.6 | 30.9 | 41.7 |
| Repeated with other settings | 15.0 | 32.4 | 41.6 | 14.5 | 32.4 | 41.8 |

As a test, six supercells were drawn from the harmonic phonons' own distribution of displacements, with zero-point motion. This is the rms force that the harmonic constants miss in them, as a share of the whole, at the first of 100, 300 and 600 K where it passes 40%. The test's supercell is smaller than the phonons', and has harmonic constants of its own. A large share need not shift an element's mean frequency much.

| T (K) | All atoms of S123 | Li | Na | Cu | Ga | Ag | I |
| --- | --- | --- | --- | --- | --- | --- | --- |
| 300 | 51% | 59% | 41% | 55% | 58% | 62% | 48% |

No bar covers anharmonicity beyond the quasi-harmonic level or the functional's error. The test against DFT enters only as overall ratios of the forces in a fixed cell, and strains nothing, so the potential's error can be far over these bars, most of all in the bulk modulus. For these phonons DFT's structure of S123 was relaxed afresh in the learned potential, which changed it by 0.2% in volume and up to 0.38 Å in an atom's place. The phonons are those of the result, which can differ from the search's structure too. In S123 51% of the rms force at 300 K isn't harmonic, so its values at that temperature and above are rough. No separate long-range electric term is added to the phonons, so the splitting of longitudinal from transverse optical modes is missing at Γ and rough near it. Values above room temperature assume that the phase survives.

The route over volume fits a parabola to the phonons' free energy and entropy. On the same volumes, other polynomials give:

| T (K) | Fit | Volume expansion (10⁻⁶/K) | Bulk modulus (GPa) |
| --- | --- | --- | --- |
| 300 | Parabola, as above | 101.3 | 19.9 |
| 300 | Cubic | 96.3 | 20.9 |
| 300 | Quartic | 95.5 | 21.2 |

So these quasi-harmonic values hang on the fit's order, which no bar covers. The higher orders also follow the noise more, so they don't replace the parabola's.

Further known sources of error: the form of the fit or interpolation.

